# Simulated properties of MgAlAt5, polymorph S1

The nominal charges in MgAlAt5 are Mg +2, Al +3 and At -1. A structure search gave the polymorphs and their orderings their names. PET-MAD and PET-OMat are open learned potentials, and are named wherever they're used. Our DFT code, like VASP, is a plane-wave DFT code. These logs supplement a report on the compound, whose other calculations supply the inputs that aren't derived here.

S1, an ordered state, as relaxed in r²SCAN+rVV10 with no U, in fractional coordinates:
P1; a 7.397, b 8.715, c 18.094, α 97.0, β 94.3, γ 90.0
Mg 0.001 0.751 0.000
Mg 0.002 0.250 0.001
Mg 0.501 0.001 0.001
Mg 0.501 0.501 0.000
Al 0.789 0.418 0.636
Al 0.210 0.580 0.363
Al 0.289 0.150 0.636
Al 0.710 0.849 0.363
At 0.748 0.362 0.494
At 0.946 0.672 0.701
At 0.351 0.775 0.097
At 0.854 0.025 0.098
At 0.051 0.328 0.298
At 0.150 0.476 0.904
At 0.249 0.635 0.505
At 0.958 0.175 0.699
At 0.552 0.070 0.299
At 0.649 0.727 0.904
At 0.247 0.133 0.494
At 0.458 0.425 0.699
At 0.852 0.526 0.097
At 0.355 0.275 0.098
At 0.541 0.575 0.299
At 0.651 0.226 0.904
At 0.747 0.865 0.505
At 0.447 0.929 0.700
At 0.041 0.825 0.300
At 0.150 0.976 0.904
Mg has 6 At at 3.00–3.05 Å; Al has 4 At at 2.55–2.78 Å.
By those neighbours, the Mg polyhedra share edges with one another and form sheets; the Al polyhedra share corners with one another and form chains. All the bonds between cations and anions together form chains and sheets.

A calculation below may use another cell or other axes, or relax the structure again.

## Charges and bonding of MgAlAt5 in polymorph S1

It is one ordered structure, in space group P1.

Bader's analysis divides space at the surfaces across which the electron density has no gradient, so that each nucleus has a basin. The basins were found in the density of all electrons, rebuilt from the projector-augmented waves, with the weights of Yu and Trinkle in critic2. The smooth valence density was then added up in them, since a grid can't resolve the cusps at the nuclei.

The cell has 28 atoms, and these vectors in Å, which fix the axes x, y and z and all fractional coordinates: a₁ = (7.3965, -0.0008, 0.0103); a₂ = (-0.0003, 8.7151, 0.0007); a₃ = (1.3440, 2.2029, 17.9087). The density is that of r²SCAN+rVV10 in VASP at 600 eV, on a 3×2×1 mesh of k-points, and is tabulated on a grid of 128×150×320 points.

```
       N       E                     dE             d eps       ncg     rms          rms(c)
DAV:   1    -0.124628563570E+04   -0.12463E+04   -0.64158E+00  2304   0.129E+01    0.285E+00
DAV:   2    -0.124619959960E+04    0.86036E-01   -0.73569E-01  2928   0.489E+00    0.205E+00
DAV:   3    -0.124619562015E+04    0.39795E-02   -0.34172E-01  2856   0.229E+00    0.728E-01
DAV:   4    -0.124619221722E+04    0.34029E-02   -0.67738E-02  2688   0.151E+00    0.747E-01
DAV:   5    -0.124619334827E+04   -0.11311E-02   -0.10357E-02  2720   0.674E-01    0.535E-01
DAV:   6    -0.124619330139E+04    0.46888E-04   -0.30872E-03  2696   0.357E-01    0.343E-01
DAV:   7    -0.124619334324E+04   -0.41850E-04   -0.10165E-03  2872   0.349E-01    0.339E-01
DAV:   8    -0.124619320353E+04    0.13971E-03   -0.45230E-04  2664   0.214E-01    0.143E-01
DAV:   9    -0.124619320875E+04   -0.52239E-05   -0.65065E-05  2032   0.586E-02
   1 F= -.12461932E+04 E0= -.12461932E+04  d E =-.101941E-35
```

This is critic2's table, with the atoms in order of atomic number. Volumes are in bohr³, each of 0.14818 Å³. The last column has the valence electrons in each basin, and the columns cp, ncp and mult, which label the sites, aren't used. Nor are Pop and Lap, the sums of the whole density and its Laplacian, which the cusps spoil.

```
* Integrated atomic properties
# Integrable properties 1 to 4
# Id   cp   ncp   Name  Z   mult     Volume            Pop             Lap          electrons
  1    1    1      Mg   12  --   4.92118044E+01  1.04182949E+01  2.49011334E-01  3.97872998E-01
  2    2    2      Mg   12  --   4.92867923E+01  1.02841827E+01  9.28283852E-02  3.97836018E-01
  3    3    3      Mg   12  --   4.92010487E+01  1.04891158E+01  3.09912392E-01  3.97613852E-01
  4    4    4      Mg   12  --   4.91988406E+01  1.06078414E+01  3.01058500E-01  3.98046073E-01
  5    5    5      Al   13  --   6.03209946E+01  1.09850122E+01 -2.94452575E-01  1.03820657E+00
  6    6    6      Al   13  --   6.04766577E+01  1.13920525E+01  8.16046876E-02  1.03932592E+00
  7    7    7      Al   13  --   6.05552153E+01  1.09264786E+01  1.39655864E-01  1.04045277E+00
  8    8    8      Al   13  --   6.08366489E+01  1.09886219E+01  3.85209697E-01  1.04263735E+00
  9    9    9      At   85  --   3.67908514E+02  8.53902070E+01  1.10797454E+00  1.76381497E+01
  10   10   10     At   85  --   3.88421728E+02  8.77167659E+01 -1.87238479E-01  1.76513544E+01
  11   11   11     At   85  --   3.58787751E+02  8.92448390E+01 -6.38957158E-01  1.78033939E+01
  12   12   12     At   85  --   3.60109010E+02  8.32605111E+01 -2.57573033E+00  1.78013519E+01
  13   13   13     At   85  --   3.86409344E+02  8.25545161E+01 -1.61662822E+00  1.76513143E+01
  14   14   14     At   85  --   3.61461850E+02  8.13905301E+01  2.08101016E-01  1.78033257E+01
  15   15   15     At   85  --   3.68197566E+02  8.17147420E+01 -5.60192696E-01  1.76382587E+01
  16   16   16     At   85  --   3.62118277E+02  8.00599996E+01  4.82310772E-02  1.76686231E+01
  17   17   17     At   85  --   3.86222616E+02  7.92200638E+01 -1.31947695E-01  1.76509152E+01
  18   18   18     At   85  --   3.62396939E+02  1.03373312E+02  2.48851030E+00  1.78015286E+01
  19   19   19     At   85  --   3.67749409E+02  8.53808618E+01  2.94568106E-01  1.76388183E+01
  20   20   20     At   85  --   3.62215617E+02  8.17412301E+01 -6.88033758E-02  1.76674769E+01
  21   21   21     At   85  --   3.58888079E+02  1.24431090E+02  3.79608036E+00  1.78032930E+01
  22   22   22     At   85  --   3.60138511E+02  8.29775903E+01 -8.92869691E-01  1.78012522E+01
  23   23   23     At   85  --   3.60207848E+02  8.53276100E+01  5.34025647E-02  1.76671039E+01
  24   24   24     At   85  --   3.61087178E+02  8.24406642E+01 -2.25304059E+00  1.78033867E+01
  25   25   25     At   85  --   3.67439585E+02  8.14600946E+01 -9.71930095E-01  1.76378825E+01
  26   26   26     At   85  --   3.88195197E+02  8.37902796E+01  4.55287477E-01  1.76511292E+01
  27   27   27     At   85  --   3.60157528E+02  8.40002408E+01  4.58871091E-01  1.76677527E+01
  28   28   28     At   85  --   3.62313624E+02  8.33261119E+01 -2.78516480E-01  1.78016989E+01
------------------------------------------------------------------------------------------------
  Sum                            7.78951417E+03  1.81489286E+03 -8.86324347E-12  3.60000001E+02
```

critic2 took 21.6 s, reading the grids included, with 16 threads (Intel(R) Xeon(R) Processor @ 2.80GHz).

The basins hold 360.000 of the cell's 360 valence electrons, and fill 1154.29 of its 1154.29 Å³. An atom's charge is the valence count that the calculation gives it, less the electrons N in its basin. Its radius is that of a sphere of the basin's volume.

| Site | Atoms | Fractional position | Valence | N | Charge (e) | Volume (Å³) | Radius (Å) |
| --- | --- | --- | --- | --- | --- | --- | --- |
| Mg1 | 1 | 0.999 0.249 0.000 | 2 | 0.398 | +1.602 | 7.29 | 1.20 |
| Mg2 | 1 | 0.998 0.750 0.001 | 2 | 0.398 | +1.602 | 7.30 | 1.20 |
| Mg3 | 1 | 0.499 0.999 0.001 | 2 | 0.398 | +1.602 | 7.29 | 1.20 |
| Mg4 | 1 | 0.499 0.499 0.000 | 2 | 0.398 | +1.602 | 7.29 | 1.20 |
| Al1 | 1 | 0.211 0.582 0.636 | 3 | 1.038 | +1.962 | 8.94 | 1.29 |
| Al2 | 1 | 0.790 0.420 0.363 | 3 | 1.039 | +1.961 | 8.96 | 1.29 |
| Al3 | 1 | 0.711 0.850 0.636 | 3 | 1.040 | +1.960 | 8.97 | 1.29 |
| Al4 | 1 | 0.290 0.151 0.363 | 3 | 1.043 | +1.957 | 9.02 | 1.29 |
| At1 | 1 | 0.252 0.638 0.494 | 17 | 17.638 | -0.638 | 54.52 | 2.35 |
| At2 | 1 | 0.054 0.328 0.701 | 17 | 17.651 | -0.651 | 57.56 | 2.40 |
| At3 | 1 | 0.649 0.225 0.097 | 17 | 17.803 | -0.803 | 53.17 | 2.33 |
| At4 | 1 | 0.146 0.975 0.098 | 17 | 17.801 | -0.801 | 53.36 | 2.34 |
| At5 | 1 | 0.949 0.672 0.298 | 17 | 17.651 | -0.651 | 57.26 | 2.39 |
| At6 | 1 | 0.850 0.524 0.904 | 17 | 17.803 | -0.803 | 53.56 | 2.34 |
| At7 | 1 | 0.751 0.365 0.505 | 17 | 17.638 | -0.638 | 54.56 | 2.35 |
| At8 | 1 | 0.042 0.825 0.699 | 17 | 17.669 | -0.669 | 53.66 | 2.34 |
| At9 | 1 | 0.448 0.930 0.299 | 17 | 17.651 | -0.651 | 57.23 | 2.39 |
| At10 | 1 | 0.351 0.273 0.904 | 17 | 17.802 | -0.802 | 53.70 | 2.34 |
| At11 | 1 | 0.753 0.867 0.494 | 17 | 17.639 | -0.639 | 54.49 | 2.35 |
| At12 | 1 | 0.542 0.575 0.699 | 17 | 17.668 | -0.668 | 53.67 | 2.34 |
| At13 | 1 | 0.148 0.474 0.097 | 17 | 17.803 | -0.803 | 53.18 | 2.33 |
| At14 | 1 | 0.645 0.725 0.098 | 17 | 17.801 | -0.801 | 53.37 | 2.34 |
| At15 | 1 | 0.459 0.425 0.299 | 17 | 17.667 | -0.667 | 53.38 | 2.34 |
| At16 | 1 | 0.349 0.774 0.904 | 17 | 17.803 | -0.803 | 53.51 | 2.34 |
| At17 | 1 | 0.253 0.135 0.505 | 17 | 17.638 | -0.638 | 54.45 | 2.35 |
| At18 | 1 | 0.553 0.071 0.700 | 17 | 17.651 | -0.651 | 57.52 | 2.39 |
| At19 | 1 | 0.959 0.175 0.300 | 17 | 17.668 | -0.668 | 53.37 | 2.34 |
| At20 | 1 | 0.850 0.024 0.904 | 17 | 17.802 | -0.802 | 53.69 | 2.34 |

For an error bar the charges were found again in r²SCAN with lighter settings: 500 eV, a 2×2×1 mesh, a grid of 108×120×250 points and no rVV10.

```
* Integrated atomic properties
# Integrable properties 1 to 4
# Id   cp   ncp   Name  Z   mult     Volume            Pop             Lap          electrons
  1    1    1      Mg   12  --   4.93858430E+01  1.09426699E+01 -4.61088259E-01  3.98370461E-01
  2    2    2      Mg   12  --   4.94605762E+01  1.05929040E+01 -1.15471331E-01  3.98323850E-01
  3    3    3      Mg   12  --   4.93697158E+01  1.07750620E+01 -3.31256260E-01  3.98050141E-01
  4    4    4      Mg   12  --   4.93775959E+01  1.10342332E+01 -6.40624014E-01  3.98609809E-01
  5    5    5      Al   13  --   6.01977975E+01  1.13784166E+01 -4.86350333E-01  1.03791001E+00
  6    6    6      Al   13  --   6.03568947E+01  1.07969091E+01 -1.13571292E+00  1.03918184E+00
  7    7    7      Al   13  --   6.04222510E+01  1.15820920E+01 -2.03176360E-01  1.03999365E+00
  8    8    8      Al   13  --   6.06964465E+01  1.12135519E+01 -9.96763062E-02  1.04221679E+00
  9    9    9      At   85  --   3.67778505E+02  7.86890170E+01  1.31069348E+00  1.76374126E+01
  10   10   10     At   85  --   3.88359445E+02  8.22590818E+01  1.79691171E-01  1.76517265E+01
  11   11   11     At   85  --   3.58709543E+02  9.76706585E+01 -6.23604128E-01  1.78030676E+01
  12   12   12     At   85  --   3.60009434E+02  8.19875970E+01  1.30073087E+00  1.78010965E+01
  13   13   13     At   85  --   3.86342409E+02  7.86427238E+01 -6.16194964E-01  1.76515833E+01
  14   14   14     At   85  --   3.61388132E+02  9.73134025E+01  3.43091932E-01  1.78030305E+01
  15   15   15     At   85  --   3.68065536E+02  9.16326008E+01 -2.87906101E-01  1.76374746E+01
  16   16   16     At   85  --   3.62435654E+02  8.05119371E+01 -1.34960156E-01  1.76693467E+01
  17   17   17     At   85  --   3.86177833E+02  7.85525643E+01  7.43798259E-01  1.76515127E+01
  18   18   18     At   85  --   3.62293098E+02  9.23876572E+01  4.69623115E-01  1.78013031E+01
  19   19   19     At   85  --   3.67623577E+02  8.18442593E+01  5.82611526E-01  1.76380527E+01
  20   20   20     At   85  --   3.62527738E+02  8.30371909E+01 -7.03427418E-01  1.76680798E+01
  21   21   21     At   85  --   3.58809111E+02  1.00450375E+02 -9.75001405E-01  1.78029575E+01
  22   22   22     At   85  --   3.60035466E+02  8.07540908E+01  1.91731420E+00  1.78009691E+01
  23   23   23     At   85  --   3.60522280E+02  8.53777418E+01 -5.05703773E-01  1.76676806E+01
  24   24   24     At   85  --   3.61014488E+02  9.33317168E+01  1.50684529E-01  1.78031270E+01
  25   25   25     At   85  --   3.67307307E+02  8.04838830E+01 -9.25162624E-01  1.76371331E+01
  26   26   26     At   85  --   3.88153092E+02  7.96536236E+01 -1.00436528E-01  1.76519048E+01
  27   27   27     At   85  --   3.60480406E+02  8.43050397E+01  4.58706205E-01  1.76684165E+01
  28   28   28     At   85  --   3.62214000E+02  9.67520917E+01  8.88807590E-01  1.78014734E+01
------------------------------------------------------------------------------------------------
  Sum                            7.78951417E+03  1.81395309E+03 -6.97069069E-11  3.60000005E+02
```

critic2 took 9.6 s, reading the grids included, with 16 threads (AMD EPYC).

Then they were found with those settings in the hybrid HSE06.

```
       N       E                     dE             d eps       ncg     rms          rms(c)
DAV:   1    -0.815032090253E+02   -0.81503E+02   -0.57643E+00  2400   0.105E+01    0.101E+01
DAV:   2    -0.815414693783E+02   -0.38260E-01   -0.25943E-01  3016   0.326E+00    0.983E+00
DAV:   3    -0.815377354195E+02    0.37340E-02   -0.16611E-02  2048   0.811E-01    0.858E+00
DAV:   4    -0.815349844279E+02    0.27510E-02   -0.24050E-03  1344   0.359E-01    0.665E+00
DAV:   5    -0.815337488935E+02    0.12355E-02   -0.25983E-03  1288   0.206E-01    0.504E+00
DAV:   6    -0.815332444202E+02    0.50447E-03   -0.66004E-04   992   0.199E-01    0.379E+00
DAV:   7    -0.815330272671E+02    0.21715E-03   -0.77945E-04   976   0.213E-01    0.285E+00
DAV:   8    -0.815329774552E+02    0.49812E-04   -0.69149E-04   912   0.187E-01    0.214E+00
DAV:   9    -0.815329983857E+02   -0.20930E-04   -0.59906E-04   896   0.182E-01    0.161E+00
DAV:  10    -0.815330466769E+02   -0.48291E-04   -0.51248E-04   896   0.163E-01    0.120E+00
DAV:  11    -0.815331003043E+02   -0.53627E-04   -0.42442E-04   896   0.146E-01    0.904E-01
DAV:  12    -0.815331470696E+02   -0.46765E-04   -0.32594E-04   872   0.133E-01    0.673E-01
DAV:  13    -0.815331849747E+02   -0.37905E-04   -0.25503E-04   872   0.108E-01    0.505E-01
DAV:  14    -0.815332124047E+02   -0.27430E-04   -0.18411E-04   872   0.104E-01
   1 F= -.81533212E+02 E0= -.81533212E+02  d E =-.418994E-23
```

```
* Integrated atomic properties
# Integrable properties 1 to 4
# Id   cp   ncp   Name  Z   mult     Volume            Pop             Lap          electrons
  1    1    1      Mg   12  --   5.02438529E+01  1.09626912E+01 -4.42495249E-01  4.17247422E-01
  2    2    2      Mg   12  --   5.03222574E+01  1.06129251E+01 -1.55570292E-01  4.17218800E-01
  3    3    3      Mg   12  --   5.02271193E+01  1.07950840E+01 -3.83142373E-01  4.16933285E-01
  4    4    4      Mg   12  --   5.02351131E+01  1.10542520E+01 -6.71747648E-01  4.17478092E-01
  5    5    5      Al   13  --   6.11070744E+01  1.13966308E+01 -4.87862385E-01  1.05592892E+00
  6    6    6      Al   13  --   6.12720301E+01  1.08152121E+01 -1.16509210E+00  1.05731391E+00
  7    7    7      Al   13  --   6.13369766E+01  1.16004228E+01 -1.85760085E-01  1.05812314E+00
  8    8    8      Al   13  --   6.16059195E+01  1.12317914E+01 -8.07436379E-02  1.06026142E+00
  9    9    9      At   85  --   3.67361669E+02  7.86809169E+01  1.27087526E+00  1.76298220E+01
  10   10   10     At   85  --   3.88094154E+02  8.22541417E+01  2.73407245E-01  1.76475805E+01
  11   11   11     At   85  --   3.58260840E+02  9.76604933E+01 -6.23127276E-01  1.77926875E+01
  12   12   12     At   85  --   3.59556544E+02  8.19781105E+01  1.28959024E+00  1.77910422E+01
  13   13   13     At   85  --   3.86075549E+02  7.86376729E+01 -5.65516800E-01  1.76473847E+01
  14   14   14     At   85  --   3.60941298E+02  9.73032842E+01  3.49659857E-01  1.77926430E+01
  15   15   15     At   85  --   3.67639149E+02  9.16240990E+01 -3.11753562E-01  1.76297049E+01
  16   16   16     At   85  --   3.62246023E+02  8.05066376E+01 -1.49395818E-01  1.76646072E+01
  17   17   17     At   85  --   3.85929356E+02  7.85476632E+01  7.55087579E-01  1.76474910E+01
  18   18   18     At   85  --   3.61843528E+02  9.23779153E+01  4.08527136E-01  1.77912587E+01
  19   19   19     At   85  --   3.67211960E+02  8.18362089E+01  6.05154545E-01  1.76304844E+01
  20   20   20     At   85  --   3.62329240E+02  8.30318123E+01 -6.73488666E-01  1.76632544E+01
  21   21   21     At   85  --   3.58362946E+02  1.00440197E+02 -9.80060146E-01  1.77925867E+01
  22   22   22     At   85  --   3.59587264E+02  8.07445969E+01  1.91459742E+00  1.77909504E+01
  23   23   23     At   85  --   3.60316730E+02  8.53723341E+01 -4.79726607E-01  1.76628326E+01
  24   24   24     At   85  --   3.60564957E+02  9.33216469E+01  2.18828231E-01  1.77927181E+01
  25   25   25     At   85  --   3.66890954E+02  8.04757440E+01 -8.73644329E-01  1.76294821E+01
  26   26   26     At   85  --   3.87897929E+02  7.96488405E+01 -9.01980516E-02  1.76478882E+01
  27   27   27     At   85  --   3.60289085E+02  8.42997835E+01  4.00607900E-01  1.76636878E+01
  28   28   28     At   85  --   3.61764657E+02  9.67422449E+01  8.32989608E-01  1.77913940E+01
------------------------------------------------------------------------------------------------
  Sum                            7.78951417E+03  1.81395335E+03  4.54918325E-11  3.60000005E+02
```

The error bar is the root of the sum of the squares of the two changes in each element's mean. It covers the settings and the choice between these two functionals, and not the choice of how to divide space.

| Element | First run (e) | Lighter settings (e) | HSE06 (e) | ± |
| --- | --- | --- | --- | --- |
| Mg | +1.602 | +1.602 | +1.583 | 0.019 |
| Al | +1.960 | +1.960 | +1.942 | 0.018 |
| At | -0.712 | -0.712 | -0.705 | 0.007 |

Hirshfeld's rule divides space otherwise. It shares the density at each point among the atoms in proportion to their free, neutral densities, and usually gives smaller charges. Here it was applied to the smooth valence density of the first run.

```
* Integrated atomic properties
# Integrable properties 1 to 4
# Id   cp   ncp   Name  Z   mult     Volume            Pop             Lap          electrons
  1    1    1      Mg   12  --   1.58947549E+02  1.18108869E+01  1.60472893E+00  1.80653437E+00
  2    2    2      Mg   12  --   1.59135042E+02  1.16759929E+01  1.60289145E+00  1.80563570E+00
  3    3    3      Mg   12  --   1.58738103E+02  1.18802978E+01  1.60386205E+00  1.80490794E+00
  4    4    4      Mg   12  --   1.59052855E+02  1.20019463E+01  1.60480473E+00  1.80820701E+00
  5    5    5      Al   13  --   1.90133129E+02  1.27855935E+01  1.74930182E+00  2.85477909E+00
  6    6    6      Al   13  --   1.90249828E+02  1.31914390E+01  1.74986633E+00  2.85471529E+00
  7    7    7      Al   13  --   1.90043113E+02  1.27255220E+01  1.74986464E+00  2.85554779E+00
  8    8    8      Al   13  --   1.90053203E+02  1.27848504E+01  1.74751414E+00  2.85493097E+00
  9    9    9      At   85  --   3.28242336E+02  8.48349710E+01 -5.06773129E-01  1.70771777E+01
  10   10   10     At   85  --   3.44043368E+02  8.71741209E+01 -5.21272462E-01  1.71040885E+01
  11   11   11     At   85  --   3.04107016E+02  8.85483044E+01 -8.03313515E-01  1.70987539E+01
  12   12   12     At   85  --   3.04816865E+02  8.25644607E+01 -8.03729725E-01  1.70973558E+01
  13   13   13     At   85  --   3.42132622E+02  8.20128381E+01 -5.20812968E-01  1.71049882E+01
  14   14   14     At   85  --   3.06515991E+02  8.06939571E+01 -8.02894619E-01  1.70986693E+01
  15   15   15     At   85  --   3.28373662E+02  8.11599629E+01 -5.06753737E-01  1.70777752E+01
  16   16   16     At   85  --   3.16858759E+02  7.93570186E+01 -7.17441480E-01  1.69599952E+01
  17   17   17     At   85  --   3.41998032E+02  7.86791711E+01 -5.19388906E-01  1.71053313E+01
  18   18   18     At   85  --   3.06957292E+02  1.02676768E+02 -8.06406148E-01  1.70969984E+01
  19   19   19     At   85  --   3.28169928E+02  8.48262917E+01 -5.06724751E-01  1.70785240E+01
  20   20   20     At   85  --   3.17146195E+02  8.10387966E+01 -7.18214977E-01  1.69594109E+01
  21   21   21     At   85  --   3.04087500E+02  1.23734661E+02 -8.06922342E-01  1.70987947E+01
  22   22   22     At   85  --   3.04806996E+02  8.22808935E+01 -8.04468597E-01  1.70965758E+01
  23   23   23     At   85  --   3.15214860E+02  8.46266898E+01 -7.17938819E-01  1.69605245E+01
  24   24   24     At   85  --   3.06291589E+02  8.17448188E+01 -8.02092341E-01  1.70994617E+01
  25   25   25     At   85  --   3.27769410E+02  8.09059384E+01 -5.05657310E-01  1.70780271E+01
  26   26   26     At   85  --   3.43709823E+02  8.32492424E+01 -5.20136708E-01  1.71054500E+01
  27   27   27     At   85  --   3.14951184E+02  8.32980018E+01 -7.17749424E-01  1.69598399E+01
  28   28   28     At   85  --   3.06967925E+02  8.26294243E+01 -8.04142160E-01  1.70970013E+01
------------------------------------------------------------------------------------------------
  Sum                            7.78951417E+03  1.81489286E+03 -1.66907815E-08  3.60000001E+02
```

critic2 took 29.3 s, reading the grids included, with 16 threads (Intel(R) Xeon(R) Processor @ 2.80GHz).

| Element | Valence | Mean N | Hirshfeld charge (e) | Bader charge (e) |
| --- | --- | --- | --- | --- |
| Mg | 2 | 1.806 | +0.194 | +1.602 |
| Al | 3 | 2.855 | +0.145 | +1.960 |
| At | 17 | 17.068 | -0.068 | -0.712 |

The nominal charges are oxidation states that were assumed with the composition, and not calculated, so they need not be this structure's. Against them the mean Bader charges are Mg +1.60 for +2 (80%), Al +1.96 for +3 (65%) and At -0.71 for -1 (71%).

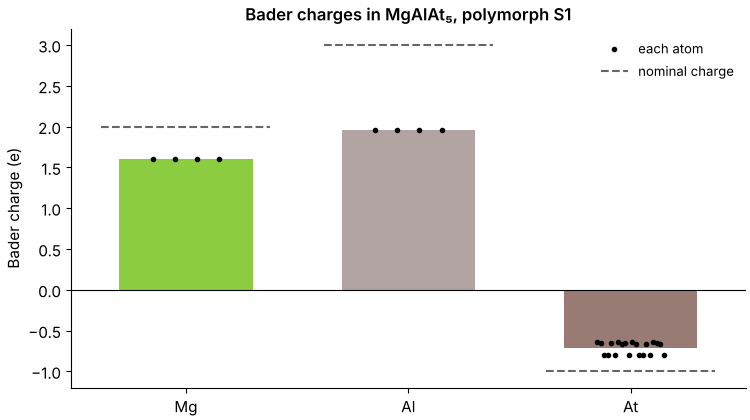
The Bader charge of each atom (dots) and each element's mean (bars), with the assumed nominal charges (dashed).

Neighbours are pairs with no third atom in the sphere that they span, and within 1.2 times either atom's nearest distance, with each distance scaled by the two covalent radii. A contact with under a fifth of the density of the densest one between the same elements is left out, as is one whose line dips twice. Along each pair's straight line the density of all electrons was interpolated, and its least value found. That lies close to the bond critical point of an unbent bond. It is low where closed shells touch, and higher where electrons are shared. Its place divides the distance into two radii.

| Pair | Distance (Å) | In the cell | Least density (e/Å³) | First radius (Å) | Second radius (Å) |
| --- | --- | --- | --- | --- | --- |
| Al1–At1 | 2.547 | 1 | 0.401 | 0.87 | 1.68 |
| Al3–At11 | 2.548 | 1 | 0.400 | 0.87 | 1.68 |
| Al2–At7 | 2.549 | 1 | 0.400 | 0.87 | 1.68 |
| Al4–At17 | 2.550 | 1 | 0.400 | 0.87 | 1.68 |
| Al1–At2 | 2.601 | 1 | 0.368 | 0.88 | 1.72 |
| Al2–At5 | 2.602 | 1 | 0.367 | 0.88 | 1.72 |
| Al3–At18 | 2.603 | 1 | 0.367 | 0.89 | 1.72 |
| Al4–At9 | 2.603 | 1 | 0.367 | 0.89 | 1.72 |
| Al3–At12 | 2.773 | 1 | 0.276 | 0.94 | 1.83 |
| Al3–At8 | 2.776 | 1 | 0.272 | 0.94 | 1.83 |
| Al1–At8 | 2.777 | 1 | 0.275 | 0.94 | 1.83 |
| Al4–At19 | 2.777 | 1 | 0.272 | 0.94 | 1.83 |
| Al2–At15 | 2.778 | 1 | 0.272 | 0.94 | 1.83 |
| Al4–At15 | 2.779 | 1 | 0.274 | 0.94 | 1.83 |
| Al1–At12 | 2.780 | 1 | 0.271 | 0.95 | 1.83 |
| Al2–At19 | 2.780 | 1 | 0.274 | 0.95 | 1.83 |
| Mg1–At3 | 3.005 | 1 | 0.134 | 1.05 | 1.95 |
| Mg4–At13 | 3.006 | 1 | 0.134 | 1.05 | 1.95 |
| Mg4–At6 | 3.007 | 1 | 0.134 | 1.05 | 1.95 |
| Mg2–At16 | 3.011 | 1 | 0.133 | 1.05 | 1.96 |
| Mg3–At20 | 3.019 | 1 | 0.130 | 1.06 | 1.96 |
| Mg1–At10 | 3.021 | 1 | 0.130 | 1.06 | 1.96 |
| Mg2–At14 | 3.023 | 1 | 0.130 | 1.06 | 1.96 |
| Mg3–At4 | 3.023 | 1 | 0.129 | 1.06 | 1.96 |
| Mg3–At14 | 3.034 | 1 | 0.127 | 1.06 | 1.97 |
| Mg1–At20 | 3.038 | 1 | 0.126 | 1.06 | 1.97 |
| Mg3–At3 | 3.038 | 1 | 0.126 | 1.06 | 1.97 |
| Mg2–At4 | 3.039 | 1 | 0.126 | 1.06 | 1.98 |
| Mg3–At10 | 3.039 | 1 | 0.126 | 1.06 | 1.98 |
| Mg3–At16 | 3.042 | 1 | 0.125 | 1.06 | 1.98 |
| Mg4–At16 | 3.043 | 1 | 0.125 | 1.07 | 1.98 |
| Mg1–At6 | 3.044 | 1 | 0.124 | 1.07 | 1.98 |
| Mg2–At13 | 3.044 | 1 | 0.125 | 1.07 | 1.98 |
| Mg1–At13 | 3.045 | 1 | 0.125 | 1.07 | 1.98 |
| Mg2–At6 | 3.045 | 1 | 0.125 | 1.07 | 1.98 |
| Mg1–At4 | 3.046 | 1 | 0.124 | 1.07 | 1.98 |
| Mg2–At20 | 3.046 | 1 | 0.125 | 1.07 | 1.98 |
| Mg4–At10 | 3.046 | 1 | 0.124 | 1.07 | 1.98 |
| Mg4–At14 | 3.049 | 1 | 0.124 | 1.07 | 1.98 |
| Mg4–At3 | 3.049 | 1 | 0.124 | 1.07 | 1.98 |

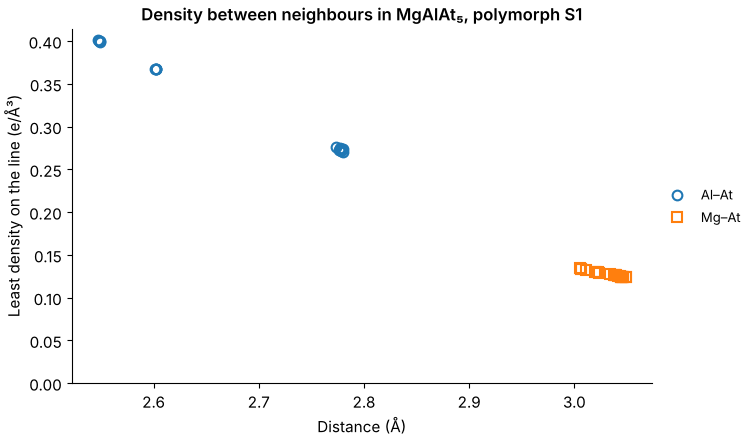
The least electron density on the straight line between each pair of neighbours, against their distance.

This is the density in e/Å³ along the densest contact of each pair of elements, against the share of the way from the first atom to the second.

| Share | Al–At, 2.55 Å | Mg–At, 3.00 Å |
| --- | --- | --- |
| 0.15 | 8.37 | 4.75 |
| 0.20 | 2.26 | 1.21 |
| 0.25 | 0.76 | 0.355 |
| 0.30 | 0.44 | 0.162 |
| 0.35 | 0.401 | 0.134 |
| 0.40 | 0.427 | 0.152 |
| 0.45 | 0.474 | 0.192 |
| 0.50 | 0.545 | 0.253 |
| 0.55 | 0.658 | 0.346 |
| 0.60 | 0.854 | 0.492 |
| 0.65 | 1.26 | 0.735 |
| 0.70 | 2.34 | 1.22 |
| 0.75 | 5.43 | 2.55 |
| 0.80 | 13.8 | 7.04 |
| 0.85 | 31.8 | 20.4 |

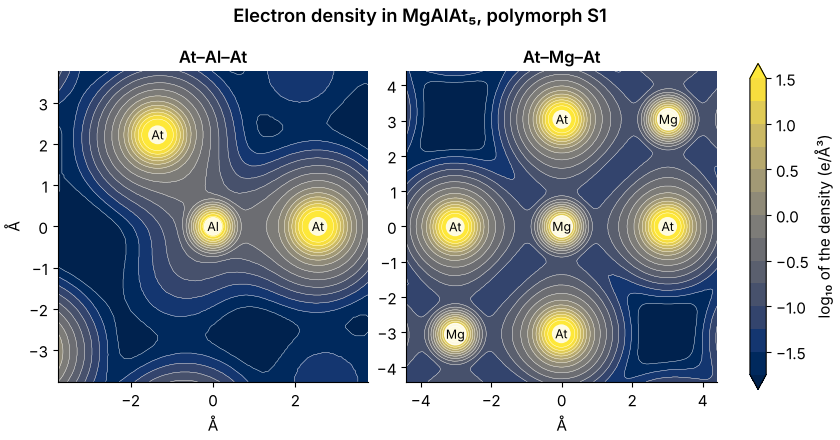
The density of all electrons in planes through At–Al–At and At–Mg–At, with contours a quarter of a decade apart. Atoms within 0.35 Å of a plane are labelled.

The electron localisation function, ELF, is near 1 where electrons pair, 0.5 in a uniform gas, and near 0 between closed shells. It was found from the smooth valence orbitals on a grid of 48×54×108 points, so it is only qualitative near a nucleus, and means nothing inside the cores. These are its values along the same lines.

| Share | Al–At | Mg–At |
| --- | --- | --- |
| 0.25 | 0.70 | 0.34 |
| 0.30 | 0.81 | 0.56 |
| 0.35 | 0.85 | 0.70 |
| 0.40 | 0.85 | 0.77 |
| 0.45 | 0.81 | 0.80 |
| 0.50 | 0.73 | 0.80 |
| 0.55 | 0.63 | 0.77 |
| 0.60 | 0.59 | 0.70 |
| 0.65 | 0.58 | 0.66 |
| 0.70 | 0.51 | 0.66 |
| 0.75 | 0.34 | 0.57 |

| Pair | Mean ELF where the density is least |
| --- | --- |
| Al–At | 0.83 |
| Mg–At | 0.68 |

Only the outer shell of Mg and Al counts in this ELF, which raises it beside those elements even where a bond is ionic. A high value there doesn't show covalent bonding.

Its maxima above 0.6 that lie over 0.45 Å from every nucleus mark bonding pairs, lone pairs, or the closed outer shell of an anion or a cation. One this close to a heavy atom can lie inside its core. In a void with almost no density the function is unreliable. Those over 0.5 Å beyond the nearest atom's covalent radius aren't listed. This is the highest beside each site.

| Nearest site | ELF | Fractional position | Distance (Å) | Next nearest | Its distance (Å) |
| --- | --- | --- | --- | --- | --- |
| Al3 | 0.85 | 0.646 0.926 0.657 | 0.92 | At18 | 1.69 |
| Al2 | 0.85 | 0.854 0.519 0.343 | 1.00 | At5 | 1.61 |
| Al4 | 0.85 | 0.354 0.074 0.343 | 0.92 | At9 | 1.69 |
| Al1 | 0.85 | 0.167 0.481 0.657 | 0.96 | At2 | 1.66 |
| Mg2 | 0.80 | 0.167 0.759 0.954 | 1.45 | At16 | 1.56 |
| Mg4 | 0.80 | 0.667 0.519 0.954 | 1.45 | At6 | 1.56 |
| Mg1 | 0.80 | 0.833 0.241 0.046 | 1.42 | At3 | 1.58 |
| At10 | 0.80 | 0.167 0.259 0.944 | 1.50 | Mg1 | 1.54 |
| Mg3 | 0.80 | 0.333 0.981 0.056 | 1.51 | At4 | 1.53 |
| At13 | 0.80 | 0.062 0.611 0.056 | 1.50 | Mg2 | 1.56 |
| At20 | 0.80 | 0.667 0.019 0.944 | 1.49 | Mg3 | 1.54 |
| At3 | 0.80 | 0.562 0.111 0.056 | 1.48 | Mg3 | 1.57 |
| At14 | 0.80 | 0.562 0.611 0.056 | 1.49 | Mg4 | 1.57 |
| At4 | 0.80 | 0.062 0.111 0.056 | 1.49 | Mg1 | 1.56 |
| At6 | 0.80 | 0.938 0.389 0.944 | 1.49 | Mg1 | 1.58 |
| At16 | 0.80 | 0.417 0.630 0.944 | 1.48 | Mg4 | 1.58 |
| At8 | 0.78 | 0.979 0.741 0.769 | 1.43 | At6 | 3.00 |
| At12 | 0.78 | 0.625 0.463 0.657 | 1.42 | At7 | 3.07 |
| At15 | 0.78 | 0.375 0.537 0.343 | 1.44 | At1 | 3.06 |
| At19 | 0.77 | 0.021 0.259 0.231 | 1.41 | At13 | 2.98 |
| At18 | 0.76 | 0.396 0.000 0.741 | 1.42 | At8 | 3.21 |
| At2 | 0.76 | 0.917 0.389 0.750 | 1.44 | At6 | 3.17 |
| At5 | 0.76 | 0.104 0.611 0.259 | 1.43 | At15 | 3.17 |
| At9 | 0.76 | 0.604 0.000 0.259 | 1.41 | At19 | 3.21 |
| At1 | 0.75 | 0.188 0.500 0.472 | 1.41 | Al1 | 3.15 |
| At17 | 0.75 | 0.354 0.000 0.528 | 1.43 | Al4 | 3.17 |
| At11 | 0.75 | 0.688 0.019 0.472 | 1.43 | Al3 | 3.16 |
| At7 | 0.75 | 0.833 0.500 0.528 | 1.44 | Al2 | 3.19 |

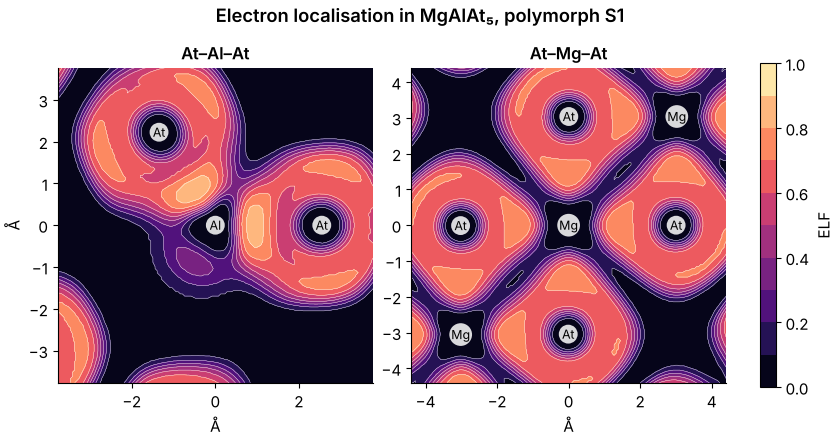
The electron localisation function of the valence electrons in planes through At–Al–At and At–Mg–At. Atoms within 0.35 Å of a plane are labelled, and values inside their cores mean nothing. Any specks or ragged edges where the density is low are numerical noise.

VASP averages an electron's electrostatic energy in the smooth density over a small sphere round each nucleus. Between atoms of one element, a lower energy tends to bind the core electrons more tightly. It isn't a core level, which also feels exchange and correlation, and the true shape of the atom's own shells inside its sphere. So calculated core levels can split by more or less. These are VASP's values in eV, with the atoms in order of atomic number.

```
 average (electrostatic) potential at core
       1 -44.4511       2 -44.4575       3 -44.4607       4 -44.4413       5 -82.8870
       6 -82.8852       7 -82.8789       8 -82.8817       9 -84.4996      10 -84.8172
      11 -85.0806      12 -85.0864      13 -84.8115      14 -85.0844      15 -84.4972
      16 -85.7009      17 -84.8044      18 -85.0893      19 -84.4910      20 -85.7091
      21 -85.0827      22 -85.0927      23 -85.7023      24 -85.0761      25 -84.4948
      26 -84.8057      27 -85.7043      28 -85.0874
```

| Site | Energy at the core (eV) | Below the element's mean (eV) | Madelung potential of the Bader charges (V) | Of the nominal charges (V) |
| --- | --- | --- | --- | --- |
| Mg1 | -44.451 | 0.00 | -9.39 | -12.06 |
| Mg2 | -44.458 | 0.00 | -9.38 | -12.05 |
| Mg3 | -44.461 | +0.01 | -9.50 | -12.24 |
| Mg4 | -44.441 | -0.01 | -9.27 | -11.88 |
| Al1 | -82.887 | 0.00 | -12.66 | -19.03 |
| Al2 | -82.885 | 0.00 | -12.66 | -19.03 |
| Al3 | -82.879 | 0.00 | -12.66 | -19.04 |
| Al4 | -82.882 | 0.00 | -12.65 | -19.04 |
| At1 | -84.500 | -0.54 | +5.90 | +9.38 |
| At2 | -84.817 | -0.22 | +3.73 | +6.10 |
| At3 | -85.081 | +0.04 | +7.54 | +9.10 |
| At4 | -85.086 | +0.05 | +7.08 | +8.42 |
| At5 | -84.811 | -0.22 | +3.72 | +6.10 |
| At6 | -85.084 | +0.05 | +7.58 | +9.17 |
| At7 | -84.497 | -0.54 | +5.90 | +9.37 |
| At8 | -85.701 | +0.67 | +6.51 | +10.25 |
| At9 | -84.804 | -0.23 | +3.71 | +6.09 |
| At10 | -85.089 | +0.05 | +7.14 | +8.51 |
| At11 | -84.491 | -0.54 | +5.89 | +9.36 |
| At12 | -85.709 | +0.67 | +6.52 | +10.26 |
| At13 | -85.083 | +0.05 | +7.58 | +9.17 |
| At14 | -85.093 | +0.06 | +7.13 | +8.50 |
| At15 | -85.702 | +0.67 | +6.50 | +10.24 |
| At16 | -85.076 | +0.04 | +7.53 | +9.09 |
| At17 | -84.495 | -0.54 | +5.88 | +9.35 |
| At18 | -84.806 | -0.23 | +3.71 | +6.08 |
| At19 | -85.704 | +0.67 | +6.49 | +10.23 |
| At20 | -85.087 | +0.05 | +7.11 | +8.45 |

The Madelung potentials are Ewald sums over point charges at the other nuclei. A higher one binds electrons more tightly, but it leaves out the atom's own charge and the shapes of its neighbours, so it need not follow small shifts. Their energy, E = ½ Σ qV, is -4.44 eV per atom with the Bader charges and -8.89 with the nominal ones.

## Thermal expansion and heat capacity of polymorph S1

The potential here is PET-MAD (pet-mad-s v1.6.0), an open one that learned r²SCAN and covers these elements. It has no spin–orbit coupling, and no bar covers that. At is given a mass of 209.99, and the heat and damage of radioactive decay are left out.

A harmonic crystal doesn't expand. A real one does because its frequencies change with strain, so that straining it can lower the phonons' free energy at the cost of some elastic energy. Two routes are taken. The first expands to first order about the static structure, which gives every direction. The second finds the least of the free energy over several volumes, which also gives the bulk modulus against temperature, but it keeps the static shape of the cell at each volume. Neither includes the change of frequency that the phonons' own amplitudes bring.

### Polymorph S1

The structure (P1, 28 atoms) was taken from DFT and relaxed again in PET-MAD, since phonons need a structure at rest in the forces that are used. Its volume went from 41.224 to 42.368 Å³ per atom, a change of 2.8%, and the furthest that an atom moved within the cell was 0.081 Å. The conventional cell is then a = 7.500, b = 8.729 and c = 18.304 Å, with α = 96.9°, β = 94.2° and γ = 90.0°.

The force constants come from moving each of the 28 atoms of the primitive cell by ±0.02 Å along three axes, in a supercell of 168 atoms whose shortest repeat is 19.0 Å. On a mesh of 12×10×4 wave vectors, which avoids Γ, the frequencies reach 11.33 THz and average 2.80 THz. The lowest is 0.09 THz, so none is imaginary.

The mesh's modes are spread as follows, per atom of the crystal. Each mode is divided among the elements by their shares of its kinetic energy.

| Frequency (THz) | All | Mg | Al | At |
| --- | --- | --- | --- | --- |
| 0.00 to 0.38 | 0.0317 | 0.0006 | 0.0009 | 0.0303 |
| 0.38 to 0.76 | 0.2908 | 0.0034 | 0.0070 | 0.2804 |
| 0.76 to 1.13 | 0.5375 | 0.0063 | 0.0071 | 0.5241 |
| 1.13 to 1.51 | 0.7085 | 0.0089 | 0.0112 | 0.6884 |
| 1.51 to 1.89 | 0.2887 | 0.0045 | 0.0070 | 0.2771 |
| 1.89 to 2.27 | 0.1429 | 0.0002 | 0.0000 | 0.1427 |
| 2.64 to 3.02 | 0.1286 | 0.0000 | 0.0019 | 0.1266 |
| 3.02 to 3.40 | 0.0143 | 0.0000 | 0.0002 | 0.0141 |
| 3.40 to 3.78 | 0.1460 | 0.1359 | 0.0000 | 0.0101 |
| 3.78 to 4.15 | 0.0487 | 0.0456 | 0.0000 | 0.0031 |
| 4.15 to 4.53 | 0.0512 | 0.0483 | 0.0000 | 0.0028 |
| 4.53 to 4.91 | 0.0372 | 0.0352 | 0.0001 | 0.0019 |
| 4.91 to 5.29 | 0.0432 | 0.0412 | 0.0001 | 0.0018 |
| 5.29 to 5.67 | 0.0894 | 0.0621 | 0.0220 | 0.0054 |
| 5.67 to 6.04 | 0.0555 | 0.0314 | 0.0205 | 0.0036 |
| 6.04 to 6.42 | 0.0259 | 0.0048 | 0.0189 | 0.0022 |
| 6.42 to 6.80 | 0.0268 | 0.0001 | 0.0244 | 0.0022 |
| 6.80 to 7.18 | 0.0440 | 0.0001 | 0.0411 | 0.0029 |
| 7.18 to 7.55 | 0.0036 | 0.0000 | 0.0034 | 0.0002 |
| 7.93 to 8.31 | 0.0524 | 0.0000 | 0.0475 | 0.0048 |
| 8.31 to 8.69 | 0.0905 | 0.0000 | 0.0827 | 0.0077 |
| 10.58 to 10.95 | 0.0714 | 0.0000 | 0.0662 | 0.0052 |
| 10.95 to 11.33 | 0.0714 | 0.0000 | 0.0663 | 0.0051 |

#### Heat capacity and entropy

With x = hν/kT, a mode adds k·x²eˣ/(eˣ − 1)² to the heat capacity, k[x/(eˣ − 1) − ln(1 − e⁻ˣ)] to the entropy, and hν/2 + kT ln(1 − e⁻ˣ) to the free energy. These are averaged over the mesh, and given per atom. The mean square frequency is 15.46 THz², which corresponds to a Debye temperature of (h/k)·√(5⟨ν²⟩/3) = 244 K.

| T (K) | Free energy (meV) | Energy (meV) | Entropy (k) | Cv (k) | Cv (J/(g K)) |
| --- | --- | --- | --- | --- | --- |
| 0 | 17.38 | 17.38 | 0.0000 | 0.0000 | 0.0000 |
| 30 | 16.27 | 19.25 | 1.1546 | 1.5237 | 0.0805 |
| 40 | 15.06 | 20.69 | 1.6330 | 1.7966 | 0.0950 |
| 50 | 13.47 | 22.32 | 2.0555 | 1.9875 | 0.1050 |
| 75 | 8.06 | 26.97 | 2.9258 | 2.2980 | 0.1215 |
| 100 | 0.99 | 32.14 | 3.6151 | 2.4895 | 0.1316 |
| 125 | −7.43 | 37.65 | 4.1853 | 2.6174 | 0.1383 |
| 150 | −16.98 | 43.39 | 4.6708 | 2.7057 | 0.1430 |
| 200 | −38.89 | 55.31 | 5.4656 | 2.8139 | 0.1487 |
| 250 | −63.85 | 67.57 | 6.1005 | 2.8734 | 0.1519 |
| 300 | −91.31 | 80.03 | 6.6278 | 2.9089 | 0.1537 |
| 350 | −120.86 | 92.62 | 7.0780 | 2.9315 | 0.1549 |
| 400 | −152.22 | 105.28 | 7.4705 | 2.9467 | 0.1557 |
| 450 | −185.17 | 118.01 | 7.8182 | 2.9574 | 0.1563 |
| 500 | −219.54 | 130.77 | 8.1303 | 2.9652 | 0.1567 |
| 600 | −292.00 | 156.37 | 8.6719 | 2.9755 | 0.1573 |
| 700 | −368.76 | 182.04 | 9.1311 | 2.9818 | 0.1576 |
| 800 | −449.20 | 207.75 | 9.5295 | 2.9860 | 0.1578 |
| 900 | −532.87 | 233.49 | 9.8814 | 2.9888 | 0.1580 |
| 1000 | −619.40 | 259.26 | 10.1964 | 2.9909 | 0.1581 |

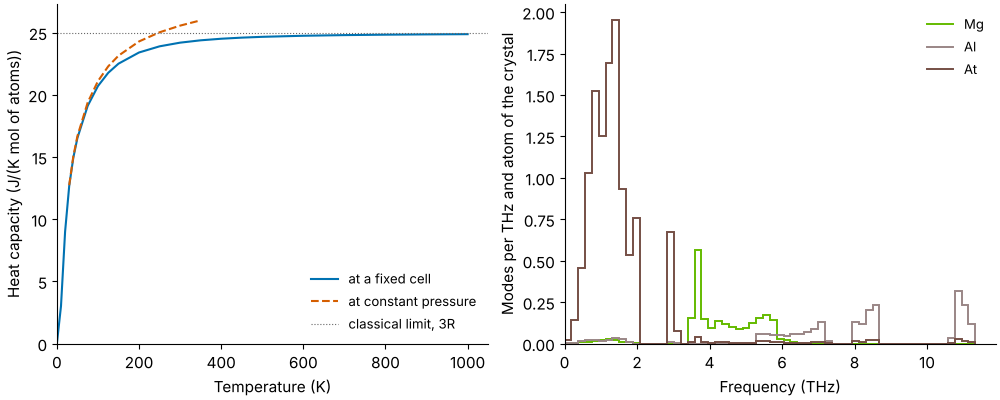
The lattice's heat capacity in S1 (left), and the density of the phonons from which it comes, divided among the elements by their shares of each mode's kinetic energy (right). The curve at constant pressure ends before the strain from warming passes 1.7% in the mean or 3% in one direction.

#### Stiffness

The cell was strained by ±0.6% in each of the six Voigt directions, with shears as engineering strains, and its atoms were relaxed each time. x, y and z are the Cartesian axes in which the conventional cell's unit vectors are a = (−1.000, 0.000, 0.000), b = (0.000, −1.000, 0.000), c = (0.073, 0.121, 0.990). Stresses are in GPa, and positive in tension.

| Strain | xx | yy | zz | yz | xz | xy | Energy (meV/atom) | Largest shift (Å) |
| --- | --- | --- | --- | --- | --- | --- | --- | --- |
| +xx | 0.136 | 0.027 | 0.011 | 0.000 | 0.006 | 0.000 | 0.109 | 0.016 |
| −xx | −0.143 | −0.029 | −0.012 | 0.000 | −0.006 | 0.000 | 0.113 | 0.016 |
| +yy | 0.028 | 0.113 | 0.013 | 0.000 | −0.008 | 0.000 | 0.091 | 0.014 |
| −yy | −0.028 | −0.123 | −0.014 | 0.000 | 0.008 | 0.000 | 0.096 | 0.013 |
| +zz | 0.010 | 0.012 | 0.069 | 0.000 | −0.003 | 0.000 | 0.056 | 0.012 |
| −zz | −0.013 | −0.015 | −0.077 | 0.001 | 0.002 | 0.000 | 0.060 | 0.011 |
| +yz | 0.000 | −0.001 | −0.002 | 0.021 | 0.001 | −0.006 | 0.017 | 0.011 |
| −yz | 0.000 | 0.000 | −0.001 | −0.021 | 0.000 | 0.006 | 0.017 | 0.010 |
| +xz | 0.006 | −0.008 | −0.004 | 0.000 | 0.019 | 0.000 | 0.016 | 0.011 |
| −xz | −0.006 | 0.008 | 0.001 | 0.000 | −0.020 | 0.000 | 0.016 | 0.010 |
| +xy | −0.001 | −0.001 | 0.000 | −0.006 | 0.000 | 0.053 | 0.042 | 0.008 |
| −xy | −0.001 | 0.000 | 0.000 | 0.006 | 0.000 | −0.053 | 0.042 | 0.008 |

Each column of the stiffness is the difference between two such stresses over 0.012. So C₁₁ = (0.136 − (−0.143))/0.012 = 23.3 GPa. Making the matrix symmetric and giving it the relaxed structure's symmetry changes no entry by more than 0.1 GPa.

| C (GPa) | xx | yy | zz | yz | xz | xy |
| --- | --- | --- | --- | --- | --- | --- |
| xx | 23.3 | 4.7 | 1.9 | 0.0 | 1.0 | 0.0 |
| yy | 4.7 | 19.7 | 2.2 | 0.0 | −1.3 | 0.0 |
| zz | 1.9 | 2.2 | 12.2 | −0.1 | −0.4 | 0.0 |
| yz | 0.0 | 0.0 | −0.1 | 3.5 | 0.1 | −1.0 |
| xz | 1.0 | −1.3 | −0.4 | 0.1 | 3.3 | 0.0 |
| xy | 0.0 | 0.0 | 0.0 | −1.0 | 0.0 | 8.8 |

Its least eigenvalue is 3.1 GPa, so it resists every strain. Its inverse is the compliance S, and one over the sum of S's upper left nine entries is the static bulk modulus under even pressure, 7.3 GPa.

#### Grüneisen parameters

The force constants were calculated again in each of the twelve strained cells. A mode with eigenvector e and angular frequency ω then has γᵢ = −⟨e|∂D/∂εᵢ|e⟩/(2ω²) = −∂ln ω/∂εᵢ, where D is the dynamical matrix, and its volume parameter is the mean of γ along x, y and z. The optical modes at Γ are these. Modes within 0.005 THz share their mean. No separate long-range electric term is added to the phonons, so the splitting of longitudinal from transverse optical modes is missing at Γ and rough near it.

| Mode | THz | Mostly | γ xx | γ yy | γ zz | γ volume |
| --- | --- | --- | --- | --- | --- | --- |
| 4 | 0.30 | At 95% | 2.28 | 2.26 | 10.09 | 4.87 |
| 5 | 0.31 | At 95% | 2.28 | 2.26 | 10.09 | 4.87 |
| 6 | 0.48 | At 95% | 0.56 | 0.73 | 4.32 | 1.87 |
| 7 | 0.53 | At 96% | 0.56 | 0.13 | 4.70 | 1.80 |
| 8 | 0.57 | At 95% | 2.15 | 3.54 | 9.05 | 4.91 |
| 9 | 0.67 | At 99% | 1.08 | 0.06 | 4.09 | 1.74 |
| 10 | 0.68 | At 99% | 0.96 | −0.19 | 3.02 | 1.27 |
| 11 | 0.74 | At 97% | 3.23 | 0.92 | 4.55 | 2.90 |
| 12 | 0.79 | At 97% | 1.05 | 0.34 | 4.80 | 2.07 |
| 13 | 0.80 | At 98% | 4.00 | 1.24 | 2.30 | 2.51 |
| 14 | 0.81 | At 98% | 3.58 | 1.06 | 2.30 | 2.31 |
| 15 | 0.83 | At 98% | 1.94 | 0.62 | 3.30 | 1.95 |
| 16 | 0.91 | At 98% | 1.88 | 0.68 | 3.92 | 2.16 |
| 17 | 0.94 | At 99% | 4.44 | 1.17 | 0.18 | 1.93 |
| 18 | 1.00 | At 97% | 1.18 | 2.25 | 0.87 | 1.43 |
| 19 | 1.04 | At 99% | 3.36 | 2.43 | 0.49 | 2.09 |
| 20 | 1.05 | At 97% | 0.98 | 1.53 | 1.20 | 1.23 |
| 21 | 1.08 | At 95% | 0.44 | 1.89 | 1.23 | 1.19 |
| 22 | 1.10 | At 96% | 0.87 | 1.74 | 1.77 | 1.46 |
| 23 | 1.11 | At 100% | 0.45 | 1.54 | 1.32 | 1.11 |
| 24 | 1.11 | At 97% | 0.45 | 1.54 | 1.32 | 1.11 |
| 25 | 1.13 | At 97% | 2.28 | 1.10 | 0.72 | 1.37 |
| 26 | 1.14 | At 99% | 1.61 | 0.40 | 0.89 | 0.97 |
| 27 | 1.15 | At 99% | 1.65 | 0.10 | 0.88 | 0.88 |
| 28 | 1.19 | At 100% | 2.52 | 2.10 | 0.88 | 1.83 |
| 29 | 1.22 | At 94% | 1.10 | −0.58 | 0.42 | 0.31 |
| 30 | 1.22 | At 95% | 1.56 | 0.97 | 1.00 | 1.18 |
| 31 | 1.30 | At 99% | 1.62 | 0.82 | 0.14 | 0.86 |
| 32 | 1.32 | At 96% | 0.82 | 1.73 | 0.29 | 0.95 |
| 33 | 1.32 | At 97% | 0.82 | 1.73 | 0.29 | 0.95 |
| 34 | 1.37 | At 97% | 1.08 | 1.40 | 0.73 | 1.07 |
| 35 | 1.37 | At 97% | 1.08 | 1.40 | 0.73 | 1.07 |
| 36 | 1.39 | At 100% | 2.33 | 1.36 | 0.70 | 1.46 |
| 37 | 1.39 | At 99% | 2.33 | 1.36 | 0.70 | 1.46 |
| 38 | 1.41 | At 97% | 0.50 | 1.63 | 0.77 | 0.97 |
| 39 | 1.42 | At 96% | 0.63 | 0.89 | 0.87 | 0.79 |
| 40 | 1.43 | At 96% | 0.41 | 1.40 | 1.12 | 0.98 |
| 41 | 1.46 | At 99% | 1.69 | 0.56 | 1.70 | 1.32 |
| 42 | 1.50 | At 97% | 0.92 | 1.50 | 0.46 | 0.96 |
| 43 | 1.50 | At 99% | 2.45 | 1.27 | 0.40 | 1.37 |
| 44 | 1.57 | At 93% | 0.44 | 0.60 | 0.22 | 0.42 |
| 45 | 1.59 | At 94% | 0.35 | 1.25 | 0.36 | 0.65 |
| 46 | 1.60 | At 93% | −0.12 | 1.34 | 0.47 | 0.56 |
| 47 | 1.60 | At 93% | −0.12 | 1.34 | 0.47 | 0.56 |
| 48 | 1.61 | At 99% | 2.22 | −0.01 | 0.45 | 0.89 |
| 49 | 1.62 | At 99% | 2.22 | −0.01 | 0.45 | 0.89 |
| 50 | 1.72 | At 94% | 0.58 | 0.48 | 0.41 | 0.49 |
| 51 | 1.76 | At 96% | 1.24 | 0.34 | 0.06 | 0.54 |
| 52 | 1.77 | At 95% | 1.18 | 0.24 | 0.00 | 0.47 |
| 53 | 1.93 | At 100% | 0.08 | 1.74 | 0.50 | 0.78 |
| 54 | 1.93 | At 100% | 0.08 | 1.74 | 0.50 | 0.78 |
| 55 | 2.03 | At 100% | 0.54 | 0.57 | 0.91 | 0.68 |
| 56 | 2.05 | At 100% | 1.68 | 0.67 | 0.29 | 0.88 |
| 57 | 2.89 | At 98% | 0.67 | 0.49 | 0.26 | 0.48 |
| 58 | 2.91 | At 98% | 0.62 | 0.45 | 0.21 | 0.43 |
| 59 | 3.02 | At 99% | 0.63 | 0.32 | 0.18 | 0.37 |
| 60 | 3.03 | At 99% | 0.61 | 0.27 | 0.14 | 0.34 |
| 61 | 3.54 | Mg 93% | 0.30 | 4.19 | 0.69 | 1.73 |
| 62 | 3.57 | Mg 92% | 0.29 | 4.99 | 0.20 | 1.83 |
| 63 | 3.59 | Mg 93% | 0.47 | 3.97 | 0.37 | 1.60 |
| 64 | 3.64 | Mg 94% | 0.43 | 3.51 | 0.27 | 1.40 |
| 65 | 3.76 | Mg 91% | 4.37 | 0.52 | 0.20 | 1.70 |
| 66 | 3.78 | Mg 94% | 2.87 | 0.41 | 0.59 | 1.29 |
| 67 | 4.51 | Mg 95% | 4.16 | −1.20 | 0.35 | 1.10 |
| 68 | 4.53 | Mg 95% | 4.06 | −1.16 | 0.42 | 1.10 |
| 69 | 4.99 | Mg 96% | 0.15 | 2.23 | 0.32 | 0.90 |
| 70 | 4.99 | Mg 96% | 0.15 | 2.23 | 0.32 | 0.90 |
| 71 | 5.45 | Al 88% | 1.22 | 0.65 | 0.28 | 0.72 |
| 72 | 5.46 | Al 89% | 1.25 | 0.63 | 0.29 | 0.72 |
| 73 | 5.80 | Mg 97% | 0.62 | 1.22 | 0.22 | 0.68 |
| 74 | 6.30 | Mg 95% | 1.37 | 1.14 | −0.27 | 0.75 |
| 75 | 7.14 | Al 94% | 0.75 | 0.41 | 0.18 | 0.45 |
| 76 | 7.22 | Al 94% | 0.64 | 0.45 | 0.22 | 0.43 |
| 77 | 7.94 | Al 90% | 0.72 | 0.16 | 0.33 | 0.41 |
| 78 | 7.96 | Al 90% | 0.71 | 0.18 | 0.35 | 0.41 |
| 79 | 8.49 | Al 91% | 0.74 | 0.12 | 0.36 | 0.41 |
| 80 | 8.62 | Al 91% | 0.72 | 0.14 | 0.41 | 0.42 |
| 81 | 10.73 | Al 93% | 0.19 | 0.20 | 0.12 | 0.17 |
| 82 | 10.87 | Al 93% | 0.06 | 0.15 | 0.05 | 0.09 |
| 83 | 11.15 | Al 93% | 0.38 | 0.24 | 0.10 | 0.24 |
| 84 | 11.34 | Al 93% | 0.22 | 0.18 | −0.06 | 0.11 |

Over the whole mesh, with the branches numbered by frequency at each wave vector:

| Branch | Range (THz) | Mean γ | Its standard deviation | Heat capacity at 300 K (k) | Mostly |
| --- | --- | --- | --- | --- | --- |
| 1 | 0.09 to 0.56 | 2.87 | 0.56 | 0.991 | At 96% |
| 2 | 0.11 to 0.60 | 2.82 | 0.42 | 1.000 | At 96% |
| 3 | 0.16 to 0.67 | 3.08 | 0.46 | 0.999 | At 96% |
| 4 | 0.26 to 0.68 | 2.88 | 0.56 | 0.999 | At 96% |
| 5 | 0.29 to 0.70 | 2.90 | 0.50 | 0.999 | At 96% |
| 6 | 0.44 to 0.72 | 2.75 | 0.50 | 0.999 | At 96% |
| 7 | 0.52 to 0.76 | 2.59 | 0.33 | 0.999 | At 97% |
| 8 | 0.56 to 0.77 | 2.74 | 0.43 | 0.999 | At 97% |
| 9 | 0.66 to 0.81 | 2.34 | 0.38 | 0.999 | At 97% |
| 10 | 0.67 to 0.86 | 1.98 | 0.41 | 0.999 | At 98% |
| 11 | 0.72 to 0.87 | 2.01 | 0.28 | 0.999 | At 98% |
| 12 | 0.76 to 0.87 | 2.03 | 0.30 | 0.999 | At 98% |
| 13 | 0.79 to 0.91 | 2.03 | 0.32 | 0.999 | At 98% |
| 14 | 0.81 to 0.92 | 2.03 | 0.31 | 0.998 | At 98% |
| 15 | 0.83 to 0.94 | 2.03 | 0.26 | 0.998 | At 98% |
| 16 | 0.86 to 0.95 | 2.01 | 0.28 | 0.998 | At 98% |
| 17 | 0.88 to 0.97 | 1.92 | 0.24 | 0.998 | At 98% |
| 18 | 0.90 to 1.00 | 1.96 | 0.28 | 0.998 | At 98% |
| 19 | 0.94 to 1.03 | 1.75 | 0.18 | 0.998 | At 98% |
| 20 | 0.96 to 1.06 | 1.63 | 0.17 | 0.998 | At 97% |
| 21 | 0.99 to 1.09 | 1.53 | 0.20 | 0.998 | At 97% |
| 22 | 1.02 to 1.11 | 1.38 | 0.19 | 0.998 | At 97% |
| 23 | 1.04 to 1.13 | 1.30 | 0.20 | 0.997 | At 97% |
| 24 | 1.09 to 1.16 | 1.21 | 0.26 | 0.997 | At 97% |
| 25 | 1.11 to 1.19 | 1.18 | 0.16 | 0.997 | At 97% |
| 26 | 1.13 to 1.22 | 1.15 | 0.23 | 0.997 | At 97% |
| 27 | 1.15 to 1.24 | 1.15 | 0.24 | 0.997 | At 97% |
| 28 | 1.17 to 1.26 | 1.16 | 0.26 | 0.997 | At 97% |
| 29 | 1.19 to 1.27 | 1.09 | 0.32 | 0.997 | At 97% |
| 30 | 1.20 to 1.30 | 0.97 | 0.24 | 0.997 | At 97% |
| 31 | 1.22 to 1.30 | 0.93 | 0.24 | 0.997 | At 97% |
| 32 | 1.24 to 1.33 | 1.00 | 0.24 | 0.996 | At 97% |
| 33 | 1.24 to 1.34 | 1.04 | 0.21 | 0.996 | At 97% |
| 34 | 1.25 to 1.37 | 1.01 | 0.20 | 0.996 | At 97% |
| 35 | 1.26 to 1.37 | 0.88 | 0.22 | 0.996 | At 97% |
| 36 | 1.29 to 1.39 | 0.93 | 0.18 | 0.996 | At 97% |
| 37 | 1.30 to 1.41 | 0.95 | 0.17 | 0.996 | At 97% |
| 38 | 1.35 to 1.42 | 0.96 | 0.17 | 0.996 | At 97% |
| 39 | 1.36 to 1.43 | 1.01 | 0.17 | 0.996 | At 97% |
| 40 | 1.39 to 1.45 | 1.00 | 0.20 | 0.996 | At 97% |
| 41 | 1.41 to 1.46 | 0.99 | 0.18 | 0.996 | At 97% |
| 42 | 1.43 to 1.49 | 1.02 | 0.17 | 0.996 | At 97% |
| 43 | 1.44 to 1.57 | 1.05 | 0.19 | 0.995 | At 97% |
| 44 | 1.44 to 1.59 | 1.04 | 0.21 | 0.995 | At 98% |
| 45 | 1.48 to 1.59 | 0.74 | 0.26 | 0.995 | At 96% |
| 46 | 1.57 to 1.62 | 0.57 | 0.12 | 0.995 | At 95% |
| 47 | 1.59 to 1.67 | 0.63 | 0.16 | 0.994 | At 96% |
| 48 | 1.61 to 1.72 | 0.65 | 0.17 | 0.994 | At 96% |
| 49 | 1.62 to 1.73 | 0.69 | 0.13 | 0.994 | At 96% |
| 50 | 1.66 to 1.75 | 0.69 | 0.15 | 0.994 | At 96% |
| 51 | 1.67 to 1.76 | 0.60 | 0.10 | 0.994 | At 96% |
| 52 | 1.71 to 1.79 | 0.66 | 0.16 | 0.993 | At 97% |
| 53 | 1.89 to 1.97 | 0.72 | 0.09 | 0.992 | At 100% |
| 54 | 1.93 to 1.98 | 0.67 | 0.08 | 0.992 | At 100% |
| 55 | 1.94 to 2.03 | 0.73 | 0.08 | 0.992 | At 100% |
| 56 | 1.96 to 2.05 | 0.77 | 0.09 | 0.992 | At 100% |
| 57 | 2.89 to 2.93 | 0.44 | 0.02 | 0.982 | At 98% |
| 58 | 2.91 to 2.95 | 0.40 | 0.02 | 0.982 | At 98% |
| 59 | 2.96 to 3.02 | 0.37 | 0.02 | 0.981 | At 99% |
| 60 | 2.98 to 3.04 | 0.34 | 0.02 | 0.981 | At 99% |
| 61 | 3.52 to 3.63 | 1.66 | 0.07 | 0.973 | Mg 93% |
| 62 | 3.56 to 3.71 | 1.67 | 0.13 | 0.973 | Mg 93% |
| 63 | 3.59 to 3.75 | 1.58 | 0.07 | 0.972 | Mg 93% |
| 64 | 3.63 to 3.81 | 1.52 | 0.14 | 0.971 | Mg 93% |
| 65 | 3.71 to 4.26 | 1.43 | 0.16 | 0.967 | Mg 94% |
| 66 | 3.73 to 4.50 | 1.29 | 0.20 | 0.965 | Mg 94% |
| 67 | 4.12 to 4.86 | 1.12 | 0.16 | 0.959 | Mg 94% |
| 68 | 4.33 to 5.11 | 0.92 | 0.14 | 0.954 | Mg 94% |
| 69 | 4.75 to 5.57 | 0.84 | 0.08 | 0.945 | Mg 95% |
| 70 | 5.07 to 5.63 | 0.77 | 0.06 | 0.941 | Mg 96% |
| 71 | 5.25 to 5.76 | 0.73 | 0.04 | 0.937 | Mg 77% |
| 72 | 5.44 to 5.84 | 0.69 | 0.03 | 0.935 | Mg 60% |
| 73 | 5.46 to 6.36 | 0.61 | 0.08 | 0.929 | Al 72% |
| 74 | 5.48 to 6.46 | 0.63 | 0.12 | 0.925 | Al 56% |
| 75 | 6.53 to 7.13 | 0.46 | 0.01 | 0.905 | Al 93% |
| 76 | 6.56 to 7.21 | 0.44 | 0.01 | 0.903 | Al 93% |
| 77 | 7.95 to 8.37 | 0.42 | 0.01 | 0.869 | Al 91% |
| 78 | 7.97 to 8.42 | 0.43 | 0.01 | 0.868 | Al 91% |
| 79 | 8.41 to 8.54 | 0.43 | 0.02 | 0.859 | Al 91% |
| 80 | 8.49 to 8.62 | 0.44 | 0.02 | 0.857 | Al 92% |
| 81 | 10.73 to 10.85 | 0.17 | 0.01 | 0.784 | Al 93% |
| 82 | 10.87 to 10.95 | 0.12 | 0.03 | 0.781 | Al 93% |
| 83 | 10.99 to 11.14 | 0.18 | 0.05 | 0.776 | Al 93% |
| 84 | 11.07 to 11.33 | 0.12 | 0.02 | 0.771 | Al 93% |

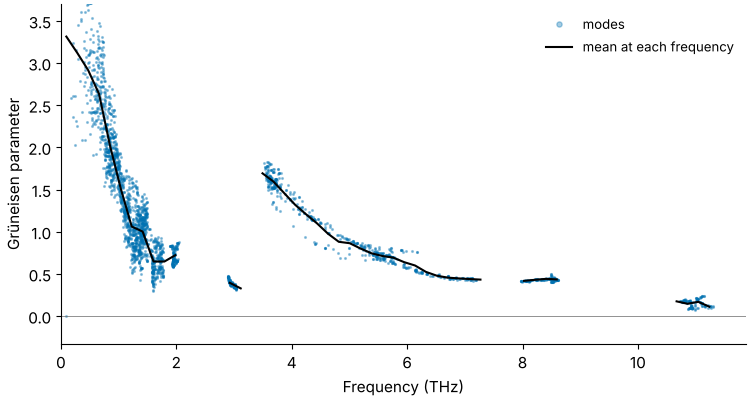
The volume Grüneisen parameters of 2,500 modes of S1 picked at random from the mesh, of which 12 lie outside the plot. A positive one softens as the crystal swells. Modes with a negative one hold 0.0% of the heat capacity at 300 K.

#### Expansion to first order

Warming at a fixed cell builds up a thermal pressure, positive in compression, whose slope with temperature is Σ c·γᵢ/V over the modes, where c is a mode's heat capacity. Letting the cell yield turns that into α = S·Σ c·γ/V. At 300 K, Cv = 2.9089 k per atom and V = 42.368 Å³ per atom, so Cv/V = 0.9479 MPa/K.

| Direction | γ, weighted by heat capacity | Thermal pressure's slope (MPa/K) | α (10⁻⁶/K) |
| --- | --- | --- | --- |
| xx | 1.333 | 1.264 | 36.49 |
| yy | 1.296 | 1.228 | 49.76 |
| zz | 1.029 | 0.976 | 67.00 |
| yz | −0.013 | −0.012 | −3.54 |
| xz | 0.123 | 0.116 | 52.00 |
| xy | −0.019 | −0.018 | −2.69 |

The first three add up to a volume coefficient of 153.3×10⁻⁶/K, and the shears are engineering strains. The tensor's principal values are 21.6, 49.6, 82.0×10⁻⁶/K. Zero-point motion alone swells the static cell by 0.61% in volume. The heat capacity at constant pressure adds T·V·α·C·α, which is 0.1646 k per atom at 300 K.

| T (K) | γ = αBV/Cv | α along a (10⁻⁶/K) | along b | along c | α volume | Volume over the static one (%) | Cp (J/(K mol of atoms)) |
| --- | --- | --- | --- | --- | --- | --- | --- |
| 30 | 1.551 | 20.52 | 30.59 | 56.43 | 105.68 | 0.784 | 12.733 |
| 40 | 1.467 | 23.78 | 35.21 | 60.96 | 117.82 | 0.896 | 15.044 |
| 50 | 1.414 | 26.13 | 38.46 | 63.41 | 125.69 | 1.018 | 16.677 |
| 75 | 1.334 | 29.99 | 43.34 | 66.33 | 137.09 | 1.348 | 19.377 |
| 100 | 1.285 | 32.26 | 45.83 | 67.66 | 143.06 | 1.699 | 21.094 |
| 125 | 1.252 | 33.67 | 47.24 | 68.43 | 146.56 | 2.062 | 22.281 |
| 150 | 1.230 | 34.58 | 48.09 | 68.91 | 148.76 | 2.431 | 23.139 |
| 200 | 1.202 | 35.64 | 49.03 | 69.46 | 151.25 | 3.182 | 24.283 |
| 250 | 1.187 | 36.18 | 49.50 | 69.75 | 152.52 | 3.942 | 25.019 |
| 300 | 1.178 | 36.50 | 49.76 | 69.91 | 153.25 | 4.706 | 25.554 |
| 350 | 1.173 | 36.70 | 49.93 | 70.02 | 153.71 | 5.474 | 25.980 |

Under 30 K the mesh is too coarse for the few modes that count. By 400 K the strain from warming has passed 1.7% in the mean or 3% in one direction, and a theory of first order gives no value.

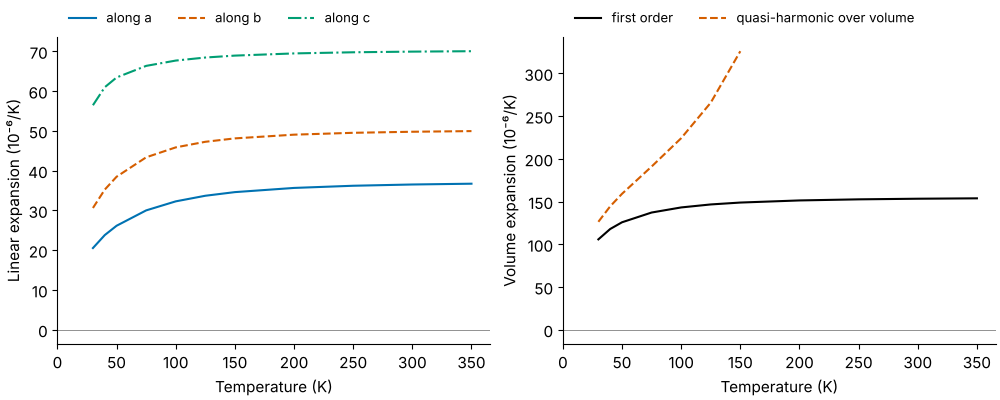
The coefficients of thermal expansion of S1, along the conventional cell's axes to first order (left) and of its volume (right). The first-order curves end before the strain from warming passes 1.7% in the mean or 3% in one direction. The quasi-harmonic curve ends where its least free energy leaves the volumes in the fit, or at 1,000 K.

#### The quasi-harmonic approximation over volume

At each of these volumes the cell's shape and the atoms were relaxed in the static potential, and the phonons were calculated again. Energies are in meV per atom, the static one being measured from the static minimum.

| Change (%) | Volume (Å³/atom) | Static energy | Static pressure (GPa) | Lowest mode (THz) | Mean (THz) | Phonons' free energy at 0 K | 300 K | 600 K | 900 K | In the fit |
| --- | --- | --- | --- | --- | --- | --- | --- | --- | --- | --- |
| −3.5 | 40.885 | 1.36 | 0.313 | 0.10 | 2.881 | 17.87 | −87.89 | −285.25 | −522.76 | no |
| −2.0 | 41.520 | 0.42 | 0.164 | 0.10 | 2.844 | 17.64 | −89.41 | −288.25 | −527.26 | yes |
| −1.0 | 41.944 | 0.10 | 0.077 | 0.10 | 2.822 | 17.51 | −90.37 | −290.15 | −530.09 | yes |
| 0.0 | 42.368 | 0.00 | 0.000 | 0.09 | 2.802 | 17.38 | −91.31 | −292.00 | −532.87 | yes |
| 1.0 | 42.791 | 0.09 | −0.069 | 0.09 | 2.784 | 17.27 | −92.18 | −293.73 | −535.45 | yes |
| 2.0 | 43.215 | 0.36 | −0.129 | 0.08 | 2.767 | 17.17 | −92.98 | −295.29 | −537.77 | yes |
| 3.5 | 43.850 | 1.00 | −0.183 | 0.06 | 2.740 | 17.00 | −94.66 | −298.64 | −542.78 | yes |
| 5.0 | 44.486 | 1.81 | −0.221 | 0.04 | 2.732 | 16.95 | −95.12 | −299.55 | −544.14 | no |
| 7.0 | 45.333 | 3.08 | −0.268 | 0.09 | 2.731 | 16.94 | −94.82 | −298.93 | −543.22 | no |
| 9.5 | 46.393 | 5.13 | −0.336 | 0.07 | 2.713 | 16.83 | −95.55 | −300.39 | −545.40 | no |

Modes that are imaginary or under 0.1 THz are left out of the sums, and take their entropy with them. So the fit uses the longest run of volumes round the static one in which a real lowest mode keeps a third of its frequency, the share that is left out changes by under 0.05%, the cell relaxed, and the results lie on smooth curves.

The static energy is fitted by a third-order Birch–Murnaghan curve, which gives the calculated pressures within 0.02 GPa, and the phonons' free energy by a parabola, which misses it at 300 K by at most 0.140 meV per atom. Their sum F is least at the equilibrium volume. There B = V·∂²F/∂V², α = (∂s/∂V)/B with s the entropy, and Cp = Cv + T·V·B·α².

| T (K) | Volume (Å³/atom) | B (GPa) | α volume (10⁻⁶/K) | The same to first order | Cp (J/(K mol of atoms)) |
| --- | --- | --- | --- | --- | --- |
| 0 | 42.6312 | 6.9 | 0.0 | 0.0 | 0.000 |
| 50 | 42.8421 | 6.2 | 159.0 | 125.7 | 16.790 |
| 75 | 43.0302 | 5.7 | 190.9 | 137.1 | 19.570 |
| 100 | 43.2534 | 5.1 | 224.1 | 143.1 | 21.427 |
| 125 | 43.5178 | 4.5 | 265.7 | 146.6 | 22.854 |
| 150 | 43.8382 | 3.8 | 325.9 | 148.8 | 24.138 |

By 200 K the least free energy has left the volumes in the fit, and no value is given.

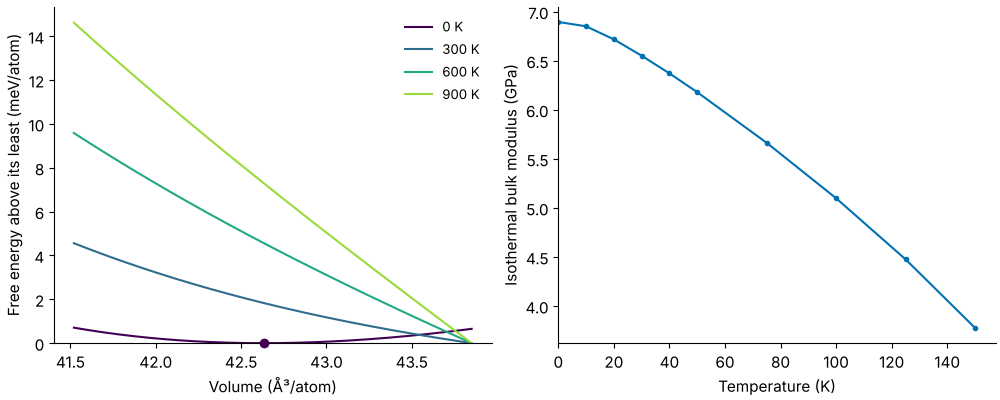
The fitted quasi-harmonic free energy of S1 against volume, each curve measured from its own lowest value, with a dot on each minimum that lies inside the range (left). The bulk modulus is the curvature at the minimum (right).

#### Error bars

The first-order calculation was repeated with a supercell of 112 atoms, a mesh of 8×8×4 and strains of ±1.0%. Its lowest mode is 0.11 THz. At 300 K the two runs give the following.

| Run | α along a (10⁻⁶/K) | along b | along c | α volume | γ = αBV/Cv | Static B (GPa) | Cp (J/(K mol of atoms)) | Entropy (J/(K mol of atoms)) |
| --- | --- | --- | --- | --- | --- | --- | --- | --- |
| Main | 36.50 | 49.76 | 69.91 | 153.25 | 1.18 | 7.29 | 25.55 | 55.11 |
| Repeated | 36.89 | 49.67 | 70.30 | 153.87 | 1.19 | 7.32 | 25.57 | 55.14 |

The route over volume ends at 150 K, so the two theories' difference there is carried to 300 K in proportion to the temperature.

| Value | Source | Arithmetic | Change |
| --- | --- | --- | --- |
| Volume expansion, first order (10⁻⁶/K) | supercell, mesh and strain | 153.87 − 153.25 | 0.62 |
| Volume expansion, first order (10⁻⁶/K) | the two theories | (325.91 − 148.76) × 300/150 | 354.30 |
| Grüneisen parameter, αBV/Cv | supercell, mesh and strain | 1.19 − 1.18 | 0.01 |
| Grüneisen parameter, αBV/Cv | the two theories | 354.30 × 0.0077, which is BV/Cv in 10⁶ K | 2.73 |
| Cp (J/(K mol of atoms)) | supercell, mesh and strain | 25.57 − 25.55 | 0.02 |
| Cp (J/(K mol of atoms)) | the expansion's bar | 2 × 354.30/153.25 × 1.37, which is Cp − Cv | 6.33 |
| Vibrational entropy (J/(K mol of atoms)) | supercell, mesh and strain | 55.14 − 55.11 | 0.03 |
| Static bulk modulus (GPa) | supercell, mesh and strain | 7.32 − 7.29 | 0.03 |

A value's bar is the root of the sum of the squares of its changes, and at least one in the last place that is printed.

### The polymorph's values

| At 300 K | Value | Error bar | The bar covers |
| --- | --- | --- | --- |
| Volume expansion, first order (10⁻⁶/K) | 153.3 | ±354.3 | supercell, mesh and strain; the two theories |
| Grüneisen parameter, αBV/Cv | 1.18 | ±2.73 | supercell, mesh and strain; the two theories |
| Cp (J/(K mol of atoms)) | 25.55 | ±6.33 | supercell, mesh and strain; the expansion's bar |
| Vibrational entropy (J/(K mol of atoms)) | 55.11 | ±0.03 | supercell, mesh and strain |
| Static bulk modulus (GPa) | 7.3 | ±0.1 | supercell, mesh and strain |
| Cp (J/(g K)) | 0.162 | ±0.040 | supercell, mesh and strain; the expansion's bar |
| Debye temperature of the hot limit, from the mean square frequency (K) | 244 | not calculated | nothing |

The linear expansion of S1 at 300 K, to first order and in 10⁻⁶/K, is:

| Run | Along a | Along b | Along c | Least principal value | Middle | Greatest |
| --- | --- | --- | --- | --- | --- | --- |
| Main | 36.5 | 49.8 | 69.9 | 21.6 | 49.6 | 82.0 |
| Repeated with other settings | 36.9 | 49.7 | 70.3 | 22.2 | 49.6 | 82.1 |

As a test, six supercells were drawn from the harmonic phonons' own distribution of displacements, with zero-point motion. This is the rms force that the harmonic constants miss in them, as a share of the whole, at the first of 100, 300 and 600 K where it passes 40%. A large share need not shift an element's mean frequency much.

| T (K) | All atoms of S1 | Mg | Al | At |
| --- | --- | --- | --- | --- |
| 300 | 37% | 50% | 28% | 38% |
| 600 | 52% | 64% | 43% | 52% |

No bar covers anharmonicity beyond the quasi-harmonic level or the functional's error. Even at 100 K the two routes give 143.1 and 224.1 × 10⁻⁶/K for S1, so their difference may be partly numerical. In S1 52% of the rms force at 600 K isn't harmonic, so its values at that temperature and above are rough. For Mg in S1 50% of the rms force isn't harmonic at 300 K, so that element's motion is rough from there. No separate long-range electric term is added to the phonons, so the splitting of longitudinal from transverse optical modes is missing at Γ and rough near it. Values above room temperature assume that the phase survives.

## Thermal conductivity of the lattice of polymorph S1

The potential here is PET-MAD (pet-mad-s v1.6.0), an open one that learned r²SCAN and covers these elements. It has no spin–orbit coupling, and no bar covers that. At is given a mass of 209.99, and the heat and damage of radioactive decay are left out.

Phonons carry heat in two ways. Each mode travels as a particle until it is scattered, which gives κ = Σ c·v·v·τ/V from its heat capacity c, group velocity v and lifetime τ. Where branches lie closer together than their widths, heat also passes between them like a wave. That second part, the coherence, comes from the terms of the Green–Kubo formula that join two different branches at one wave vector, each weighted by a Lorentzian of their difference in frequency with the sum of their widths. It is negligible in simple crystals, but its share grows with temperature, and it can dominate in large or soft cells. Both need the modes' widths, and so the cubic part of the energy.

### Polymorph S1

The structure (28 atoms in the primitive cell) is at rest in the potential, and its harmonic constants come from a supercell of 168 atoms.

#### How anharmonic it is

Six supercells were drawn at each temperature from the harmonic phonons' own distribution of displacements, with zero-point motion and without modes under 0.3 THz. The measure is the rms of the force that the harmonic constants miss, over the rms of the whole force. Perturbation theory is taken here to be rough where that passes 0.4.

| T (K) | All atoms | Mg | Al | At |
| --- | --- | --- | --- | --- |
| 100 | 0.210 | 0.267 | 0.191 | 0.216 |
| 300 | 0.374 | 0.496 | 0.284 | 0.380 |
| 600 | 0.517 | 0.640 | 0.433 | 0.518 |

#### Third-order force constants

Each atom of the primitive cell was moved by ±0.03 Å along each axis, together with each atom within 6.73 Å of it, in a supercell of 112 atoms. That took 26,064 supercells. From the force F on a third atom, Φ = −[F(+,+) − F(+,−) − F(−,+) + F(−,−)]/(4h²), where h is the step. The constants were kept for the 9,196 ordered sets of three atoms, the first in the primitive cell, that all lie within that range of one another. They should not depend on the order of the three, and averaging over the orders changed them by 1.36%. They should also sum to zero over any one atom, since moving the whole crystal costs nothing. The cut-off breaks that rule slightly, and restoring it changed them by 1.21%.

#### Widths

A mode decays into two others, or merges with one, at a rate given by the golden rule, and its width is that rate over 2π. The sum runs over a mesh of 168 wave vectors, of which 85 are distinct, with tetrahedra for the conservation of energy. Natural isotopes add a width that doesn't depend on temperature. Widths here are full widths in THz, and a lifetime is τ = 1/(2π × width). These are the optical modes at Γ. The rule fails for a mode that is wider than its frequency, and overstates the isotopes' width in a flat branch. No separate long-range electric term is added to the phonons, so the splitting of longitudinal from transverse optical modes is missing at Γ and rough near it.

| Mode | THz | Width at 100 K | 300 K | 600 K | From isotopes | Lifetime at 300 K (ps) |
| --- | --- | --- | --- | --- | --- | --- |
| 4 | 0.30 | 0.0075 | 0.0228 | 0.0456 | 0.0000 | 6.99 |
| 5 | 0.31 | 0.0068 | 0.0207 | 0.0415 | 0.0000 | 7.67 |
| 6 | 0.48 | 0.0095 | 0.0291 | 0.0583 | 0.0000 | 5.47 |
| 7 | 0.53 | 0.0069 | 0.0212 | 0.0425 | 0.0000 | 7.52 |
| 8 | 0.57 | 0.0123 | 0.0373 | 0.0748 | 0.0000 | 4.26 |
| 9 | 0.67 | 0.0090 | 0.0276 | 0.0553 | 0.0000 | 5.77 |
| 10 | 0.68 | 0.0079 | 0.0242 | 0.0485 | 0.0000 | 6.58 |
| 11 | 0.74 | 0.0109 | 0.0331 | 0.0664 | 0.0000 | 4.80 |
| 12 | 0.79 | 0.0086 | 0.0266 | 0.0534 | 0.0000 | 5.98 |
| 13 | 0.80 | 0.0092 | 0.0281 | 0.0563 | 0.0000 | 5.66 |
| 14 | 0.81 | 0.0088 | 0.0270 | 0.0542 | 0.0000 | 5.89 |
| 15 | 0.83 | 0.0077 | 0.0237 | 0.0476 | 0.0000 | 6.71 |
| 16 | 0.91 | 0.0101 | 0.0305 | 0.0611 | 0.0000 | 5.21 |
| 17 | 0.94 | 0.0100 | 0.0305 | 0.0611 | 0.0000 | 5.22 |
| 18 | 1.00 | 0.0070 | 0.0219 | 0.0440 | 0.0000 | 7.26 |
| 19 | 1.04 | 0.0069 | 0.0212 | 0.0424 | 0.0000 | 7.52 |
| 20 | 1.05 | 0.0077 | 0.0261 | 0.0529 | 0.0000 | 6.09 |
| 21 | 1.08 | 0.0117 | 0.0415 | 0.0845 | 0.0000 | 3.83 |
| 22 | 1.10 | 0.0099 | 0.0323 | 0.0652 | 0.0000 | 4.93 |
| 23 | 1.11 | 0.0195 | 0.0688 | 0.1400 | 0.0000 | 2.31 |
| 24 | 1.11 | 0.0075 | 0.0235 | 0.0472 | 0.0000 | 6.78 |
| 25 | 1.13 | 0.0064 | 0.0195 | 0.0391 | 0.0000 | 8.15 |
| 26 | 1.14 | 0.0144 | 0.0504 | 0.1025 | 0.0000 | 3.16 |
| 27 | 1.15 | 0.0150 | 0.0522 | 0.1061 | 0.0000 | 3.05 |
| 28 | 1.19 | 0.0162 | 0.0578 | 0.1176 | 0.0000 | 2.76 |
| 29 | 1.22 | 0.0047 | 0.0143 | 0.0287 | 0.0000 | 11.1 |
| 30 | 1.22 | 0.0058 | 0.0177 | 0.0356 | 0.0000 | 8.96 |
| 31 | 1.30 | 0.0083 | 0.0253 | 0.0507 | 0.0000 | 6.29 |
| 32 | 1.32 | 0.0237 | 0.0720 | 0.1443 | 0.0000 | 2.21 |
| 33 | 1.32 | 0.0211 | 0.0642 | 0.1286 | 0.0000 | 2.48 |
| 34 | 1.37 | 0.0193 | 0.0643 | 0.1301 | 0.0000 | 2.48 |
| 35 | 1.37 | 0.0176 | 0.0602 | 0.1222 | 0.0000 | 2.64 |
| 36 | 1.39 | 0.0143 | 0.0520 | 0.1061 | 0.0000 | 3.06 |
| 37 | 1.39 | 0.0148 | 0.0532 | 0.1085 | 0.0000 | 2.99 |
| 38 | 1.41 | 0.0211 | 0.0653 | 0.1311 | 0.0000 | 2.44 |
| 39 | 1.42 | 0.0186 | 0.0581 | 0.1168 | 0.0000 | 2.74 |
| 40 | 1.43 | 0.0219 | 0.0678 | 0.1361 | 0.0000 | 2.35 |
| 41 | 1.46 | 0.0185 | 0.0578 | 0.1162 | 0.0000 | 2.75 |
| 42 | 1.50 | 0.0309 | 0.0927 | 0.1855 | 0.0000 | 1.72 |
| 43 | 1.50 | 0.0281 | 0.0844 | 0.1689 | 0.0000 | 1.89 |
| 44 | 1.57 | 0.0159 | 0.0492 | 0.0988 | 0.0000 | 3.23 |
| 45 | 1.59 | 0.0232 | 0.0709 | 0.1422 | 0.0000 | 2.24 |
| 46 | 1.60 | 0.0076 | 0.0238 | 0.0478 | 0.0000 | 6.68 |
| 47 | 1.60 | 0.0077 | 0.0240 | 0.0482 | 0.0000 | 6.62 |
| 48 | 1.61 | 0.0176 | 0.0648 | 0.1324 | 0.0000 | 2.46 |
| 49 | 1.62 | 0.0184 | 0.0670 | 0.1368 | 0.0000 | 2.37 |
| 50 | 1.72 | 0.0160 | 0.0488 | 0.0978 | 0.0000 | 3.26 |
| 51 | 1.76 | 0.0176 | 0.0534 | 0.1070 | 0.0000 | 2.98 |
| 52 | 1.77 | 0.0171 | 0.0516 | 0.1032 | 0.0000 | 3.09 |
| 53 | 1.93 | 0.0379 | 0.1266 | 0.2562 | 0.0000 | 1.26 |
| 54 | 1.93 | 0.0367 | 0.1234 | 0.2500 | 0.0000 | 1.29 |
| 55 | 2.03 | 0.0140 | 0.0417 | 0.0835 | 0.0000 | 3.81 |
| 56 | 2.05 | 0.0397 | 0.1298 | 0.2623 | 0.0000 | 1.23 |
| 57 | 2.89 | 0.0233 | 0.0699 | 0.1401 | 0.0000 | 2.28 |
| 58 | 2.91 | 0.0670 | 0.1967 | 0.3928 | 0.0000 | 0.809 |
| 59 | 3.02 | 0.0121 | 0.0356 | 0.0712 | 0.0000 | 4.47 |
| 60 | 3.03 | 0.0126 | 0.0374 | 0.0747 | 0.0000 | 4.26 |
| 61 | 3.54 | 0.1866 | 0.6156 | 1.2430 | 0.0453 | 0.241 |
| 62 | 3.57 | 0.1982 | 0.6513 | 1.3147 | 0.0472 | 0.228 |
| 63 | 3.59 | 0.2048 | 0.6703 | 1.3525 | 0.0579 | 0.219 |
| 64 | 3.64 | 0.2253 | 0.7281 | 1.4674 | 0.0443 | 0.206 |
| 65 | 3.76 | 0.2476 | 0.8299 | 1.6786 | 0.0181 | 0.188 |
| 66 | 3.78 | 0.1884 | 0.6232 | 1.2588 | 0.0110 | 0.251 |
| 67 | 4.51 | 0.3627 | 1.0983 | 2.1993 | 0.0088 | 0.144 |
| 68 | 4.53 | 0.4349 | 1.3188 | 2.6413 | 0.0090 | 0.120 |
| 69 | 4.99 | 1.0943 | 3.0682 | overdamped | 0.0070 | 0.0518 |
| 70 | 4.99 | 1.3011 | 3.6432 | overdamped | 0.0049 | 0.0436 |
| 71 | 5.45 | 0.0469 | 0.2034 | 0.4254 | 0.0000 | 0.783 |
| 72 | 5.46 | 0.0319 | 0.1375 | 0.2884 | 0.0000 | 1.16 |
| 73 | 5.80 | 0.3268 | 0.8951 | 1.7733 | 0.0042 | 0.177 |
| 74 | 6.30 | 0.4208 | 1.1494 | 2.2762 | 0.0002 | 0.138 |
| 75 | 7.14 | 0.0361 | 0.1109 | 0.2225 | 0.0000 | 1.44 |
| 76 | 7.22 | 0.0327 | 0.0958 | 0.1913 | 0.0000 | 1.66 |
| 77 | 7.94 | 0.0346 | 0.0980 | 0.1948 | 0.0000 | 1.62 |
| 78 | 7.96 | 0.0372 | 0.1048 | 0.2083 | 0.0000 | 1.52 |
| 79 | 8.49 | 0.0346 | 0.0860 | 0.1683 | 0.0000 | 1.85 |
| 80 | 8.62 | 0.0259 | 0.0657 | 0.1288 | 0.0000 | 2.42 |
| 81 | 10.73 | 0.0011 | 0.0035 | 0.0069 | 0.0000 | 46.1 |
| 82 | 10.87 | 0.0013 | 0.0037 | 0.0073 | 0.0000 | 43.2 |
| 83 | 11.15 | 0.0730 | 0.1539 | 0.2942 | 0.0000 | 1.03 |
| 84 | 11.34 | 0.0358 | 0.0768 | 0.1471 | 0.0000 | 2.07 |

Over the whole mesh at 300 K, with the branches numbered by frequency and the means weighted by heat capacity:

| Branch | Mean THz | Heat capacity (kJ/(m³ K)) | Mean speed (km/s) | Mean width (THz) | Particle conductivity (mW/(m K)) |
| --- | --- | --- | --- | --- | --- |
| 1 | 0.40 | 11.6 | 0.658 | 0.0194 | 20.1 |
| 2 | 0.46 | 11.6 | 0.629 | 0.0226 | 18.1 |
| 3 | 0.52 | 11.6 | 0.580 | 0.0263 | 13.9 |
| 4 | 0.55 | 11.6 | 0.508 | 0.0270 | 10.2 |
| 5 | 0.59 | 11.6 | 0.514 | 0.0304 | 10.4 |
| 6 | 0.64 | 11.6 | 0.427 | 0.0321 | 6.0 |
| 7 | 0.68 | 11.6 | 0.302 | 0.0312 | 2.6 |
| 8 | 0.70 | 11.6 | 0.300 | 0.0326 | 2.8 |
| 9 | 0.74 | 11.6 | 0.291 | 0.0320 | 2.8 |
| 10 | 0.76 | 11.6 | 0.267 | 0.0310 | 2.1 |
| 11 | 0.79 | 11.6 | 0.293 | 0.0308 | 2.8 |
| 12 | 0.81 | 11.6 | 0.216 | 0.0293 | 1.4 |
| 13 | 0.84 | 11.6 | 0.237 | 0.0285 | 1.9 |
| 14 | 0.86 | 11.6 | 0.245 | 0.0287 | 1.6 |
| 15 | 0.88 | 11.6 | 0.194 | 0.0274 | 1.1 |
| 16 | 0.90 | 11.6 | 0.188 | 0.0289 | 1.0 |
| 17 | 0.92 | 11.6 | 0.153 | 0.0275 | 0.7 |
| 18 | 0.95 | 11.6 | 0.279 | 0.0272 | 2.6 |
| 19 | 0.97 | 11.6 | 0.270 | 0.0251 | 2.2 |
| 20 | 1.00 | 11.6 | 0.287 | 0.0265 | 2.6 |
| 21 | 1.04 | 11.6 | 0.456 | 0.0293 | 6.0 |
| 22 | 1.06 | 11.6 | 0.361 | 0.0289 | 3.8 |
| 23 | 1.09 | 11.6 | 0.240 | 0.0264 | 2.0 |
| 24 | 1.12 | 11.6 | 0.303 | 0.0311 | 2.4 |
| 25 | 1.14 | 11.6 | 0.316 | 0.0341 | 2.5 |
| 26 | 1.16 | 11.6 | 0.299 | 0.0362 | 2.1 |
| 27 | 1.19 | 11.6 | 0.294 | 0.0399 | 2.2 |
| 28 | 1.21 | 11.6 | 0.301 | 0.0391 | 2.0 |
| 29 | 1.24 | 11.6 | 0.261 | 0.0449 | 1.4 |
| 30 | 1.25 | 11.6 | 0.339 | 0.0527 | 1.7 |
| 31 | 1.27 | 11.6 | 0.206 | 0.0463 | 0.8 |
| 32 | 1.29 | 11.6 | 0.317 | 0.0553 | 1.7 |
| 33 | 1.31 | 11.6 | 0.210 | 0.0562 | 0.6 |
| 34 | 1.33 | 11.6 | 0.216 | 0.0504 | 0.9 |
| 35 | 1.34 | 11.6 | 0.214 | 0.0516 | 0.9 |
| 36 | 1.36 | 11.6 | 0.210 | 0.0510 | 0.9 |
| 37 | 1.37 | 11.6 | 0.170 | 0.0501 | 0.5 |
| 38 | 1.39 | 11.6 | 0.194 | 0.0526 | 0.7 |
| 39 | 1.40 | 11.6 | 0.191 | 0.0538 | 0.7 |
| 40 | 1.41 | 11.6 | 0.161 | 0.0555 | 0.6 |
| 41 | 1.44 | 11.6 | 0.146 | 0.0593 | 0.4 |
| 42 | 1.45 | 11.6 | 0.129 | 0.0715 | 0.2 |
| 43 | 1.47 | 11.6 | 0.298 | 0.0670 | 1.9 |
| 44 | 1.49 | 11.6 | 0.318 | 0.0637 | 2.7 |
| 45 | 1.56 | 11.6 | 0.305 | 0.0624 | 3.4 |
| 46 | 1.59 | 11.6 | 0.101 | 0.0604 | 0.2 |
| 47 | 1.62 | 11.6 | 0.226 | 0.0627 | 1.2 |
| 48 | 1.66 | 11.6 | 0.331 | 0.0563 | 1.6 |
| 49 | 1.68 | 11.6 | 0.295 | 0.0598 | 1.1 |
| 50 | 1.70 | 11.6 | 0.276 | 0.0602 | 1.0 |
| 51 | 1.73 | 11.6 | 0.221 | 0.0535 | 0.8 |
| 52 | 1.76 | 11.6 | 0.231 | 0.0568 | 0.7 |
| 53 | 1.94 | 11.5 | 0.111 | 0.1243 | 0.1 |
| 54 | 1.95 | 11.5 | 0.097 | 0.1138 | 0.1 |
| 55 | 1.99 | 11.5 | 0.161 | 0.1119 | 0.2 |
| 56 | 2.00 | 11.5 | 0.147 | 0.1251 | 0.1 |
| 57 | 2.91 | 11.4 | 0.055 | 0.0644 | 0.0 |
| 58 | 2.93 | 11.4 | 0.063 | 0.0799 | 0.0 |
| 59 | 2.99 | 11.4 | 0.096 | 0.0545 | 0.1 |
| 60 | 3.01 | 11.4 | 0.081 | 0.0553 | 0.1 |
| 61 | 3.58 | 11.3 | 0.199 | 0.8104 | 0.0 |
| 62 | 3.62 | 11.3 | 0.238 | 0.8181 | 0.1 |
| 63 | 3.67 | 11.3 | 0.294 | 0.8103 | 0.1 |
| 64 | 3.71 | 11.3 | 0.283 | 0.7894 | 0.1 |
| 65 | 3.96 | 11.3 | 1.086 | 0.9446 | 0.9 |
| 66 | 4.09 | 11.2 | 1.564 | 1.0239 | 1.9 |
| 67 | 4.45 | 11.2 | 1.645 | 1.6075 | 1.2 |
| 68 | 4.70 | 11.1 | 1.855 | 1.8810 | 1.6 |
| 69 | 5.17 | 11.0 | 1.419 | 2.3079 | 0.7 |
| 70 | 5.34 | 11.0 | 1.181 | 1.8145 | 0.6 |
| 71 | 5.54 | 10.9 | 0.972 | 1.2699 | 0.7 |
| 72 | 5.64 | 10.9 | 0.777 | 1.0343 | 0.7 |
| 73 | 5.90 | 10.8 | 1.291 | 0.4031 | 8.1 |
| 74 | 6.05 | 10.8 | 1.513 | 0.5109 | 8.3 |
| 75 | 6.87 | 10.5 | 0.832 | 0.1468 | 3.4 |
| 76 | 6.93 | 10.5 | 0.874 | 0.1329 | 3.8 |
| 77 | 8.16 | 10.1 | 0.545 | 0.0966 | 2.0 |
| 78 | 8.21 | 10.1 | 0.604 | 0.1199 | 2.1 |
| 79 | 8.49 | 10.0 | 0.184 | 0.1472 | 0.1 |
| 80 | 8.56 | 10.0 | 0.189 | 0.1128 | 0.2 |
| 81 | 10.80 | 9.1 | 0.164 | 0.0027 | 6.0 |
| 82 | 10.91 | 9.1 | 0.187 | 0.0046 | 5.1 |
| 83 | 11.04 | 9.0 | 0.235 | 0.0774 | 1.3 |
| 84 | 11.18 | 9.0 | 0.337 | 0.0704 | 2.0 |

The heat capacity comes to 0.948 MJ/(m³ K), and the last column to 0.209 W/(m K). The mean mode moves at 0.40 km/s and has a width of 0.23 THz, against a mean spacing between branches of 11.33/84 = 0.13 THz. Weighted by the particle conductivity, the median speed is 0.78 km/s, the median lifetime 5.5 ps and the median mean free path 3.5 nm.

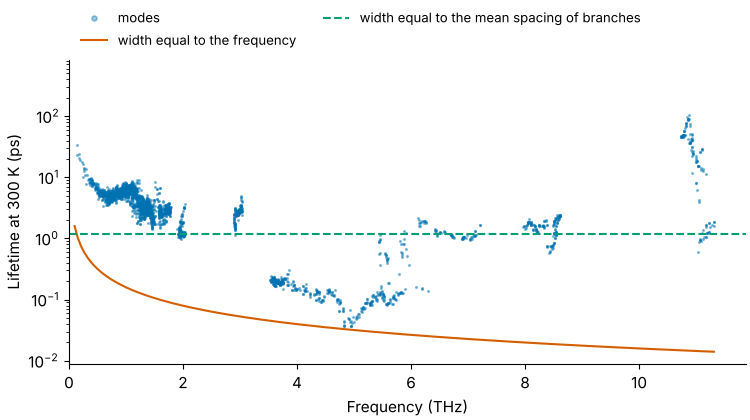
The lifetimes at 300 K of 2,500 modes of S1, picked at random from the mesh's distinct wave vectors. Modes below the dashed line overlap their neighbours, as do some above it where branches crowd. Below the solid line a mode would hardly oscillate, and none of those drawn lies there.

#### The conductivity

Conductivities are in W/(m K). x, y and z are the Cartesian axes in which the conventional cell's unit vectors are a = (−1.000, 0.000, 0.000), b = (0.000, −1.000, 0.000), c = (0.073, 0.121, 0.990).

| T (K) | xx | yy | zz | yz | xz | xy | Mean as particles | Mean between branches | Mean in total | Width ÷ frequency, capped at 100%, mean by heat capacity |
| --- | --- | --- | --- | --- | --- | --- | --- | --- | --- | --- |
| 50 | 1.879 | 1.530 | 0.225 | 0.009 | 0.002 | −0.024 | 1.132 | 0.079 | 1.211 | 0.7% |
| 100 | 1.106 | 0.785 | 0.118 | 0.005 | 0.000 | −0.011 | 0.565 | 0.104 | 0.670 | 2.1% |
| 150 | 0.852 | 0.567 | 0.088 | 0.003 | 0.000 | −0.006 | 0.393 | 0.109 | 0.502 | 3.4% |
| 200 | 0.705 | 0.459 | 0.074 | 0.003 | −0.001 | −0.004 | 0.304 | 0.109 | 0.413 | 4.6% |
| 300 | 0.533 | 0.346 | 0.063 | 0.002 | −0.001 | −0.003 | 0.209 | 0.106 | 0.314 | 6.9% |
| 400 | 0.436 | 0.286 | 0.059 | 0.001 | −0.002 | −0.002 | 0.158 | 0.102 | 0.260 | 9.3% |
| 500 | 0.373 | 0.249 | 0.058 | 0.001 | −0.002 | −0.002 | 0.128 | 0.099 | 0.227 | 11.5% |
| 600 | 0.330 | 0.223 | 0.059 | 0.001 | −0.002 | −0.002 | 0.107 | 0.097 | 0.204 | 13.7% |
| 750 | 0.285 | 0.197 | 0.060 | 0.001 | −0.002 | −0.001 | 0.086 | 0.095 | 0.181 | 16.8% |
| 900 | 0.254 | 0.180 | 0.062 | 0.001 | −0.002 | −0.001 | 0.071 | 0.094 | 0.165 | 19.8% |

At 300 K the principal values are 0.0632, 0.346 and 0.533, and the terms between branches give 34% of the mean. From 300 to 600 K the mean goes as T to the power −0.62, where particles with a classical heat capacity would give −1. The value at 50 K hangs on few modes, and is the least sure.

With the heat capacity C, the mean conductivity gives the diffusivity κ/C, which sets how fast a change of temperature spreads, and the effusivity √(κC), which sets how much heat a surface takes up.

| T (K) | κ (W/(m K)) | C (MJ/(m³ K)) | Diffusivity (mm²/s) | Effusivity (W √s/(m² K)) |
| --- | --- | --- | --- | --- |
| 100 | 0.670 | 0.811 | 0.825 | 740 |
| 300 | 0.314 | 0.948 | 0.331 | 550 |
| 600 | 0.204 | 0.970 | 0.210 | 440 |

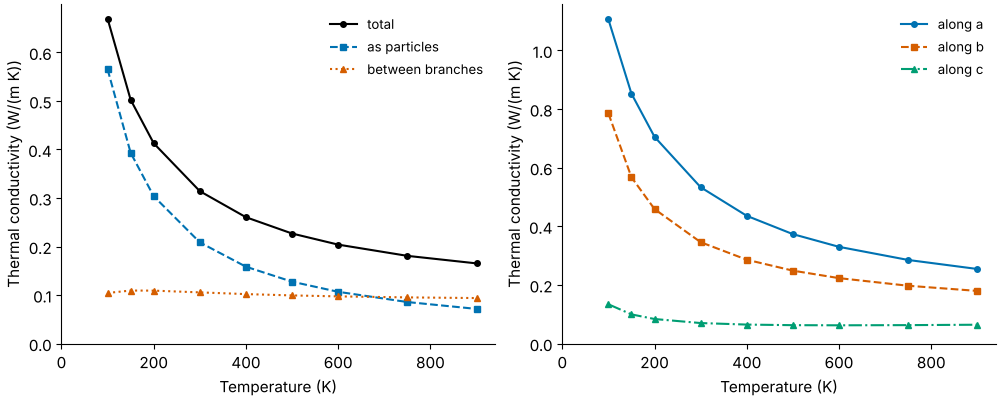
The lattice's thermal conductivity of S1, from the first run (on a mesh, with Lorentzian lines), as the mean over directions with its two parts (left), and in total along the conventional cell's axes (right).

#### Which phonons carry it

| Frequency (THz) | Particle conductivity at 300 K (mW/(m K)) |
| --- | --- |
| 0.00 to 0.57 | 69.9 |
| 0.57 to 1.13 | 52.1 |
| 1.13 to 1.70 | 33.1 |
| 1.70 to 2.27 | 2.2 |
| 2.27 to 2.83 | 0.0 |
| 2.83 to 3.40 | 0.3 |
| 3.40 to 3.97 | 1.3 |
| 3.97 to 4.53 | 3.1 |
| 4.53 to 5.10 | 1.7 |
| 5.10 to 5.67 | 3.1 |
| 5.67 to 6.24 | 13.5 |
| 6.24 to 6.80 | 6.4 |
| 6.80 to 7.37 | 3.3 |
| 7.37 to 7.94 | 0.0 |
| 7.94 to 8.50 | 4.2 |
| 8.50 to 9.07 | 0.3 |
| 9.07 to 9.64 | 0.0 |
| 9.64 to 10.20 | 0.0 |
| 10.20 to 10.77 | 0.7 |
| 10.77 to 11.34 | 13.7 |

| Mean free path up to (nm) | Share of the particle conductivity |
| --- | --- |
| 0.12 | 0.5% |
| 0.24 | 2.4% |
| 0.48 | 5.2% |
| 0.96 | 10.9% |
| 1.9 | 27.9% |
| 3.9 | 55.1% |
| 7.7 | 75.4% |
| 15 | 92.3% |

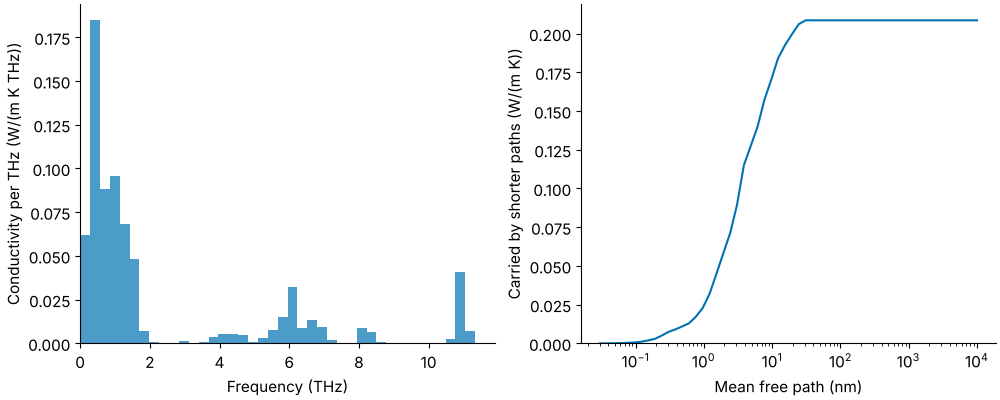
Which phonons of S1 carry the particle part of the conductivity at 300 K, by frequency (left) and accumulated over mean free path (right). Half of it comes from under 1.0 THz, and half from paths shorter than 3.5 nm.

Walls a distance L apart add a rate of about v/L to each mode. This is the mean conductivity with them, taking the terms between branches as unchanged, beside that of an isotopically pure crystal.

| T (K) | Large crystal | L = 10 nm | L = 30 nm | L = 100 nm | L = 1,000 nm | No isotopes |
| --- | --- | --- | --- | --- | --- | --- |
| 100 | 0.670 | 0.371 | 0.494 | 0.593 | 0.660 | 0.670 |
| 300 | 0.314 | 0.252 | 0.285 | 0.303 | 0.313 | 0.314 |
| 600 | 0.204 | 0.184 | 0.195 | 0.201 | 0.204 | 0.204 |

#### Convergence

At 300 K, as means over directions in W/(m K):

| Run | Wave vectors | Range of the constants (Å) | As particles | Between branches | Total |
| --- | --- | --- | --- | --- | --- |
| Main | 168 | 6.73 | 0.209 | 0.106 | 0.314 |
| Coarser mesh | 90 | 6.73 | 0.202 | 0.107 | 0.308 |
| Coarser mesh and shorter range | 90 | 5.52 | 0.214 | 0.107 | 0.321 |

The runs' differences give an error bar on the mean at 300 K. Where the finer mesh gives more, what a mesh misses is taken to go as its spacing.

| Source | Arithmetic | Change (W/(m K)) |
| --- | --- | --- |
| Mesh, carried on to an endless one | (0.314 − 0.308)/(∛(168/90) − 1) | 0.026 |
| Range of the constants | 0.321 − 0.308 | 0.013 |

The root of the sum of their squares is 0.029 W/(m K).

A finite mesh misses the longest sound waves, and relaxation times treat collisions that keep the crystal momentum as if they resisted the flow. Both tend to make the value too low, and leaving out four-phonon scattering and defects makes it too high.

### The polymorph's values

At 300 K the mean is 0.31 ± 0.03 W/(m K). That bar is the mean's alone, and covers the mesh and the range of the third-order constants, but those constants weren't tested against DFT for S1. It doesn't cover the harmonic supercell's size, four-phonon scattering, the shift of frequencies with temperature or defects, which may matter more.

At 300 K S1 conducts 0.533, 0.346 and 0.0700 W/(m K) along its conventional axes a, b and c. Half of its particle part comes from mean free paths under 3.5 nm, and grains of 30 nm would bring the mean down to 0.285 W/(m K).

The formula for the coherence counts beating within one layer, chain or molecular unit as flow, even where no force joins that unit to the next. So it can overstate the conductivity across weak bonds, and with it the mean, which the bar doesn't cover. In S1 52% of the rms force at 600 K isn't harmonic, so its values at that temperature and above are rough. For Mg in S1 50% of the rms force isn't harmonic at 300 K, so that element's motion is rough from there. No separate long-range electric term is added to the phonons, so the splitting of longitudinal from transverse optical modes is missing at Γ and rough near it. The values are for a perfect crystal, and assume that the phase survives at each temperature.



## Powder patterns and thermal motion of polymorph S1

DFT here is VASP in r²SCAN+rVV10.

The potential here is PET-MAD (pet-mad-s v1.6.0), an open one that learned r²SCAN and covers these elements. It has no spin–orbit coupling, and no bar covers that. At is given a mass of 209.99, and the heat and damage of radioactive decay are left out.

A powder pattern is how a laboratory would recognise the phase. The lines' places follow from the cell by Bragg's law, λ = 2d sin θ, and their strengths from the structure factor F = Σ f·exp(−2π² g·U·g)·exp(2πi g·r), summed over the atoms. Here g is the reciprocal vector of length 1/d, r an atom's place, U its tensor of mean square displacements, and f its scattering strength. For X-rays f starts at the atomic number and falls with sin θ/λ, and for neutrons it's a fixed length, which doesn't grow with the atomic number. Both come from standard tables for neutral, natural atoms. The wavelength is set to λ = 1.5406 Å (copper Kα₁) throughout.

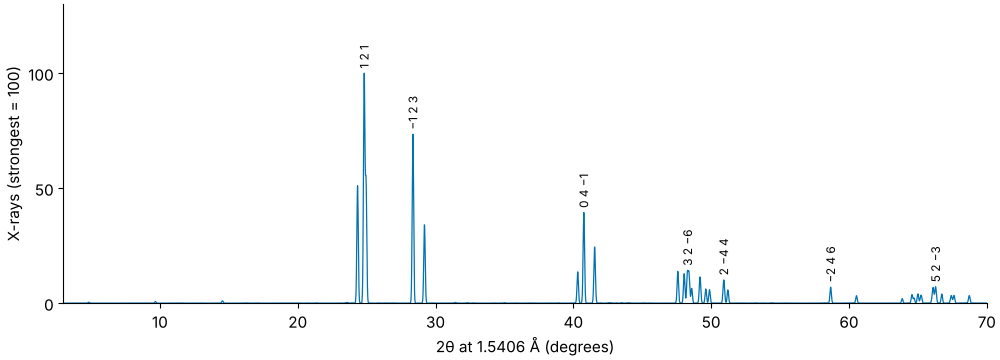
The calculated powder pattern of S1, for X-rays. Lines are given a full width of 0.12°, and some strong peaks are labelled, in the conventional cell of S1, by the reflection that adds the most at their top.

### Polymorph S1

DFT's static cell, in P1, has a = 7.397, b = 8.715 and c = 18.094 Å, with α = 97.0°, β = 94.3° and γ = 90.0°. The thermal strain comes from PET-MAD's phonons in twelve strained cells. To first order it is the elastic compliance times Σ E·γ/V, where E is a mode's energy with its zero-point part, γ its Grüneisen tensor and V the volume. At 300 K that gives 1.14%, 1.53% and 2.12% along a, b and c. The cell then has a = 7.481, b = 8.849 and c = 18.478 Å, with α = 96.9°, β = 95.2° and γ = 90.1°, which is 4.8% larger in volume. The fractional coordinates are left as DFT's.

#### Thermal motion

An atom of mass m has U = Σ E·e·e*/(m·ω²), averaged over the mesh's wave vectors and summed over the branches, where E is a mode's energy with its zero-point part and e the atom's part of its eigenvector. These come from PET-MAD's harmonic phonons, on a mesh of 12×10×4. A finite mesh misses a little of the longest waves' motion. At 300 K the distinct sites have the following, in Å², with B = 8π²U for the mean.

| Element and Wyckoff letter | x | y | z | Least U | Middle | Greatest | Mean U | B |
| --- | --- | --- | --- | --- | --- | --- | --- | --- |
| Mg a | 0.0014 | 0.7512 | 0.0002 | 0.0288 | 0.0311 | 0.0438 | 0.0346 | 2.73 |
| Mg a | 0.0016 | 0.2504 | 0.0011 | 0.0289 | 0.0312 | 0.0434 | 0.0345 | 2.72 |
| Mg a | 0.5011 | 0.0007 | 0.0009 | 0.0293 | 0.0307 | 0.0446 | 0.0349 | 2.75 |
| Mg a | 0.5015 | 0.5006 | 0.0004 | 0.0283 | 0.0313 | 0.0425 | 0.0341 | 2.69 |
| Al a | 0.7891 | 0.4183 | 0.6360 | 0.0285 | 0.0328 | 0.0349 | 0.0321 | 2.53 |
| Al a | 0.2096 | 0.5805 | 0.3628 | 0.0289 | 0.0332 | 0.0356 | 0.0325 | 2.57 |
| Al a | 0.2894 | 0.1502 | 0.6363 | 0.0279 | 0.0331 | 0.0344 | 0.0318 | 2.51 |
| Al a | 0.7100 | 0.8494 | 0.3633 | 0.0283 | 0.0331 | 0.0351 | 0.0322 | 2.54 |
| At a | 0.7481 | 0.3617 | 0.4943 | 0.0348 | 0.0389 | 0.0405 | 0.0381 | 3.01 |
| At a | 0.9459 | 0.6719 | 0.7007 | 0.0311 | 0.0481 | 0.0484 | 0.0425 | 3.36 |
| At a | 0.3512 | 0.7754 | 0.0969 | 0.0245 | 0.0261 | 0.0320 | 0.0275 | 2.18 |
| At a | 0.8537 | 0.0252 | 0.0978 | 0.0246 | 0.0265 | 0.0313 | 0.0275 | 2.17 |
| At a | 0.0512 | 0.3278 | 0.2975 | 0.0312 | 0.0479 | 0.0504 | 0.0432 | 3.41 |
| At a | 0.1504 | 0.4758 | 0.9042 | 0.0248 | 0.0263 | 0.0325 | 0.0279 | 2.20 |
| At a | 0.2486 | 0.6351 | 0.5047 | 0.0353 | 0.0384 | 0.0397 | 0.0378 | 2.98 |
| At a | 0.9577 | 0.1750 | 0.6988 | 0.0269 | 0.0326 | 0.0497 | 0.0364 | 2.88 |
| At a | 0.5518 | 0.0701 | 0.2988 | 0.0305 | 0.0479 | 0.0501 | 0.0428 | 3.38 |
| At a | 0.6486 | 0.7273 | 0.9037 | 0.0250 | 0.0264 | 0.0316 | 0.0277 | 2.19 |
| At a | 0.2475 | 0.1330 | 0.4944 | 0.0342 | 0.0384 | 0.0413 | 0.0380 | 3.00 |
| At a | 0.4579 | 0.4245 | 0.6994 | 0.0274 | 0.0322 | 0.0496 | 0.0364 | 2.87 |
| At a | 0.8519 | 0.5258 | 0.0969 | 0.0245 | 0.0261 | 0.0319 | 0.0275 | 2.17 |
| At a | 0.3546 | 0.2745 | 0.0977 | 0.0248 | 0.0265 | 0.0316 | 0.0276 | 2.18 |
| At a | 0.5406 | 0.5751 | 0.2995 | 0.0278 | 0.0324 | 0.0511 | 0.0371 | 2.93 |
| At a | 0.6508 | 0.2257 | 0.9043 | 0.0250 | 0.0261 | 0.0320 | 0.0277 | 2.19 |
| At a | 0.7475 | 0.8646 | 0.5052 | 0.0348 | 0.0381 | 0.0408 | 0.0379 | 2.99 |
| At a | 0.4474 | 0.9290 | 0.7004 | 0.0303 | 0.0477 | 0.0507 | 0.0429 | 3.39 |
| At a | 0.0413 | 0.8246 | 0.3002 | 0.0271 | 0.0331 | 0.0503 | 0.0368 | 2.91 |
| At a | 0.1496 | 0.9764 | 0.9037 | 0.0249 | 0.0266 | 0.0317 | 0.0278 | 2.19 |

| T (K) | Mean U of Mg | Mean U of Al | Mean U of At |
| --- | --- | --- | --- |
| 0 | 0.0057 | 0.0037 | 0.0022 |
| 100 | 0.0129 | 0.0118 | 0.0117 |
| 200 | 0.0234 | 0.0218 | 0.0231 |
| 300 | 0.0345 | 0.0322 | 0.0346 |
| 400 | 0.0457 | 0.0426 | 0.0460 |
| 600 | 0.0682 | 0.0636 | 0.0690 |
| 900 | 0.1020 | 0.0952 | 0.1035 |

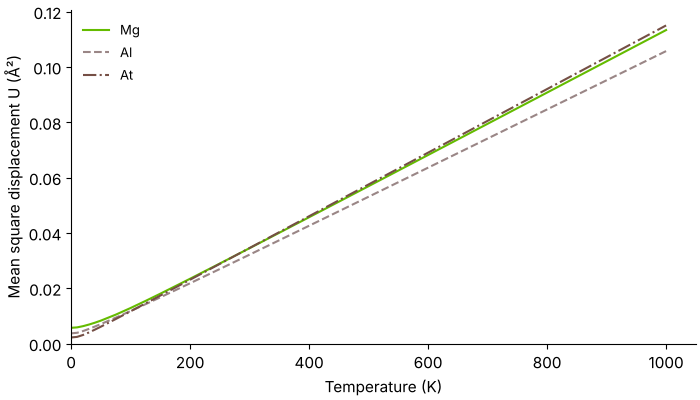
The harmonic mean square displacement along one direction in S1, averaged over directions and over each element's atoms. What remains at 0 K is zero-point motion.

#### The strongest X-ray line, worked through

For 0 0 5, d = 3.6537 Å, so 2θ = 24.34° and sin θ/λ = 0.1368 per Å. Each element's sum is over its atoms in the calculated cell of 28, and holds their phases and thermal factors.

| Element | f (electrons) | Sum, real part | Imaginary part |
| --- | --- | --- | --- |
| Mg | 9.73 | 3.750 | 0.075 |
| Al | 10.34 | 1.556 | −0.019 |
| At | 77.08 | −18.819 | 0.024 |

Adding f times each sum gives |F| = 1397.9 electrons. The line's strength is |F|² times the number of equivalent reflections, 2, times the Lorentz and polarisation factor (1 + cos²2θ)/(sin²θ·cos θ) = 42.1.

#### Lines

From 2θ = 3.1° to 70°, 58 distinct reflections reach 1% of the strongest for X-rays. Reflections that overlap are listed apart.

| h k l | d (Å) | 2θ (°) | Equivalents | X-ray F (electrons) | X-ray strength (strongest = 100) |
| --- | --- | --- | --- | --- | --- |
| 0 0 2 | 9.1342 | 9.68 | 2 | 63.1 | 1.3 |
| 0 0 3 | 6.0895 | 14.53 | 2 | 115.4 | 2.0 |
| 0 0 5 | 3.6537 | 24.34 | 2 | 1397.9 | 100.0 |
| 1 −2 2 | 3.5857 | 24.81 | 2 | 1420.7 | 99.2 |
| 1 2 1 | 3.5822 | 24.83 | 2 | 1419.0 | 98.8 |
| 2 0 −2 | 3.5647 | 24.96 | 2 | 1431.2 | 99.5 |
| −1 2 3 | 3.1451 | 28.35 | 2 | 1396.5 | 72.3 |
| 1 2 −4 | 3.1442 | 28.36 | 2 | 1393.6 | 71.9 |
| 2 0 3 | 3.0562 | 29.20 | 2 | 1383.7 | 66.7 |
| 2 0 −7 | 2.2353 | 40.32 | 2 | 1242.6 | 26.6 |
| 1 −2 7 | 2.2125 | 40.75 | 2 | 1242.7 | 26.0 |
| 0 4 −1 | 2.2121 | 40.76 | 2 | 1263.0 | 26.8 |
| 1 2 6 | 2.2112 | 40.77 | 2 | 1243.6 | 26.0 |
| 3 −2 0 | 2.1729 | 41.53 | 2 | 1258.3 | 25.5 |
| 3 2 −1 | 2.1711 | 41.56 | 2 | 1253.6 | 25.3 |
| 1 2 −9 | 1.9097 | 47.58 | 2 | 1065.7 | 13.5 |
| −1 2 8 | 1.9096 | 47.58 | 2 | 1069.1 | 13.6 |
| 0 4 −6 | 1.8927 | 48.03 | 2 | 1045.1 | 12.7 |
| 0 4 4 | 1.8920 | 48.05 | 2 | 1048.6 | 12.8 |
| −3 2 5 | 1.8843 | 48.26 | 2 | 1041.2 | 12.5 |
| 3 2 −6 | 1.8834 | 48.28 | 2 | 1035.6 | 12.3 |
| −2 4 1 | 1.8803 | 48.37 | 2 | 1074.8 | 13.2 |
| 2 4 −3 | 1.8790 | 48.40 | 2 | 1069.2 | 13.1 |
| 2 0 8 | 1.8724 | 48.59 | 2 | 1052.4 | 12.5 |
| 3 −2 5 | 1.8514 | 49.17 | 2 | 1047.9 | 12.1 |
| 3 2 4 | 1.8500 | 49.21 | 2 | 1045.7 | 12.0 |
| 4 0 1 | 1.8362 | 49.61 | 2 | 1046.2 | 11.8 |
| 0 0 10 | 1.8268 | 49.88 | 2 | 1036.2 | 11.5 |
| 2 −4 4 | 1.7928 | 50.89 | 2 | 1052.4 | 11.3 |
| 2 4 2 | 1.7911 | 50.94 | 2 | 1049.4 | 11.2 |
| 4 0 −4 | 1.7824 | 51.21 | 2 | 1055.2 | 11.2 |
| −2 4 6 | 1.5725 | 58.66 | 2 | 971.2 | 7.0 |
| 2 4 −8 | 1.5721 | 58.68 | 2 | 962.6 | 6.8 |
| 4 0 6 | 1.5281 | 60.54 | 2 | 961.3 | 6.4 |
| 2 0 −12 | 1.4565 | 63.86 | 2 | 794.1 | 3.9 |
| 1 −2 12 | 1.4425 | 64.55 | 2 | 792.6 | 3.7 |
| 1 2 11 | 1.4420 | 64.58 | 2 | 794.4 | 3.8 |
| 4 0 −9 | 1.4392 | 64.72 | 2 | 847.2 | 4.3 |
| 1 −6 3 | 1.4340 | 64.98 | 2 | 843.0 | 4.2 |
| 1 6 0 | 1.4333 | 65.02 | 2 | 840.5 | 4.2 |
| 2 −4 9 | 1.4297 | 65.20 | 2 | 833.4 | 4.1 |
| 2 4 7 | 1.4286 | 65.26 | 2 | 832.8 | 4.0 |
| 4 −4 2 | 1.4136 | 66.04 | 2 | 834.0 | 4.0 |
| −3 2 10 | 1.4123 | 66.11 | 2 | 830.6 | 3.9 |
| 4 4 0 | 1.4122 | 66.11 | 2 | 826.3 | 3.9 |
| 3 2 −11 | 1.4121 | 66.12 | 2 | 825.5 | 3.9 |
| −5 2 2 | 1.4097 | 66.24 | 2 | 851.6 | 4.1 |
| 5 2 −3 | 1.4089 | 66.29 | 2 | 846.4 | 4.0 |
| 0 4 −11 | 1.4089 | 66.29 | 2 | 818.8 | 3.8 |
| 0 4 9 | 1.4083 | 66.32 | 2 | 823.3 | 3.8 |
| −1 6 2 | 1.4006 | 66.73 | 2 | 840.4 | 3.9 |
| 1 6 −5 | 1.4004 | 66.74 | 2 | 835.3 | 3.9 |
| −4 4 3 | 1.3885 | 67.39 | 2 | 842.3 | 3.9 |
| 4 4 −5 | 1.3874 | 67.45 | 2 | 833.2 | 3.8 |
| 3 −2 10 | 1.3847 | 67.60 | 2 | 809.9 | 3.5 |
| 3 2 9 | 1.3840 | 67.64 | 2 | 809.2 | 3.5 |
| 5 −2 3 | 1.3651 | 68.70 | 2 | 827.9 | 3.6 |
| 5 2 2 | 1.3643 | 68.75 | 2 | 823.9 | 3.5 |

### Limits

As a test, six supercells were drawn from the harmonic phonons' own distribution of displacements, with zero-point motion. This is the rms force that the harmonic constants miss in them, as a share of the whole, at the first of 100, 300 and 600 K where it passes 40%. A large share need not shift an element's mean frequency much.

| T (K) | All atoms of S1 | Mg | Al | At |
| --- | --- | --- | --- | --- |
| 300 | 37% | 50% | 28% | 38% |
| 600 | 52% | 64% | 43% | 52% |

Texture, absorption, anomalous scattering and diffuse scattering are left out. In S1 52% of the rms force at 600 K isn't harmonic, so its values at that temperature and above are rough. For Mg in S1 50% of the rms force isn't harmonic at 300 K, so that element's motion is rough from there. No separate long-range electric term is added to the phonons, so the splitting of longitudinal from transverse optical modes is missing at Γ and rough near it. No neutron scattering length is tabulated for At in pymatgen, so there is no neutron pattern.

## Local structure and the atoms' vibrations of polymorph S1

The potential here is PET-MAD (pet-mad-s v1.6.0), an open one that learned r²SCAN and covers these elements. It has no spin–orbit coupling, and no bar covers that. At is given a mass of 209.99, and the heat and damage of radioactive decay are left out.

Total scattering and X-ray absorption fine structure see distances between atoms, blurred by vibration. Neighbours tend to move together, so the blur is less than their separate motions would give. For two atoms joined by the unit vector d, the mean square relative displacement is σ² = d·U₁·d + d·U₂·d − 2⟨(d·u₁)(d·u₂)⟩, where U is an atom's own mean square displacement and the last term is summed over all the phonons with their phases.

### Polymorph S1

The phonons are PET-MAD's, from a supercell of 168 atoms and a mesh of 12×10×4 wave vectors. Distances are those of its static structure, with no thermal expansion.

#### Near contacts

Each row is a set of contacts that symmetry makes equal, in the first shell of its two elements. Two elements are listed if their shortest distance is within 1.25 times the larger of their nearest-neighbour distances. A shell ends at the widest gap in their distances that begins within 1.35 times the shortest. σ² is in Å². The last column is the share of the two atoms' separate motion at 300 K that their moving together removes.

| Pair | Length (Å) | In the primitive cell | σ² at 20 K | σ² at 100 K | σ² at 200 K | σ² at 300 K | σ² at 450 K | σ² at 600 K | Correlation |
| --- | --- | --- | --- | --- | --- | --- | --- | --- | --- |
| Mg–At | 3.049 | 1 | 0.0056 | 0.0086 | 0.0146 | 0.0212 | 0.0313 | 0.0415 | 63% |
| Mg–At | 3.052 | 1 | 0.0057 | 0.0087 | 0.0149 | 0.0216 | 0.0319 | 0.0423 | 62% |
| Mg–At | 3.055 | 1 | 0.0058 | 0.0089 | 0.0152 | 0.0220 | 0.0325 | 0.0431 | 63% |
| Mg–At | 3.060 | 1 | 0.0058 | 0.0091 | 0.0156 | 0.0226 | 0.0335 | 0.0444 | 61% |
| Mg–At | 3.061 | 1 | 0.0059 | 0.0091 | 0.0157 | 0.0227 | 0.0336 | 0.0446 | 62% |
| Mg–At | 3.065 | 1 | 0.0059 | 0.0093 | 0.0161 | 0.0234 | 0.0346 | 0.0459 | 61% |
| Mg–At | 3.067 | 1 | 0.0061 | 0.0096 | 0.0167 | 0.0243 | 0.0359 | 0.0477 | 62% |
| Mg–At | 3.067 | 1 | 0.0061 | 0.0096 | 0.0166 | 0.0242 | 0.0358 | 0.0475 | 61% |
| Mg–At | 3.068 | 1 | 0.0061 | 0.0095 | 0.0165 | 0.0239 | 0.0354 | 0.0470 | 62% |
| Mg–At | 3.069 | 1 | 0.0060 | 0.0095 | 0.0164 | 0.0238 | 0.0352 | 0.0467 | 61% |
| Mg–At | 3.070 | 1 | 0.0061 | 0.0096 | 0.0167 | 0.0243 | 0.0359 | 0.0477 | 62% |
| Mg–At | 3.070 | 1 | 0.0061 | 0.0096 | 0.0167 | 0.0243 | 0.0359 | 0.0476 | 63% |
| Mg–At | 3.072 | 1 | 0.0062 | 0.0098 | 0.0170 | 0.0247 | 0.0365 | 0.0485 | 61% |
| Mg–At | 3.072 | 1 | 0.0061 | 0.0097 | 0.0168 | 0.0244 | 0.0361 | 0.0478 | 60% |
| Mg–At | 3.074 | 1 | 0.0061 | 0.0096 | 0.0167 | 0.0243 | 0.0360 | 0.0477 | 62% |
| Mg–At | 3.075 | 1 | 0.0061 | 0.0097 | 0.0168 | 0.0244 | 0.0361 | 0.0479 | 62% |
| Mg–At | 3.076 | 1 | 0.0061 | 0.0097 | 0.0169 | 0.0246 | 0.0365 | 0.0484 | 62% |
| Mg–At | 3.079 | 1 | 0.0061 | 0.0098 | 0.0170 | 0.0247 | 0.0365 | 0.0484 | 62% |
| Mg–At | 3.079 | 1 | 0.0062 | 0.0100 | 0.0174 | 0.0254 | 0.0375 | 0.0498 | 59% |
| Mg–At | 3.081 | 1 | 0.0062 | 0.0101 | 0.0176 | 0.0256 | 0.0380 | 0.0504 | 59% |
| Mg–At | 3.082 | 1 | 0.0062 | 0.0100 | 0.0175 | 0.0255 | 0.0377 | 0.0500 | 61% |
| Mg–At | 3.083 | 1 | 0.0062 | 0.0100 | 0.0174 | 0.0253 | 0.0374 | 0.0497 | 61% |
| Mg–At | 3.084 | 1 | 0.0062 | 0.0100 | 0.0175 | 0.0255 | 0.0378 | 0.0501 | 59% |
| Mg–At | 3.089 | 1 | 0.0063 | 0.0103 | 0.0180 | 0.0263 | 0.0389 | 0.0516 | 59% |
| Al–At | 2.569 | 1 | 0.0021 | 0.0022 | 0.0027 | 0.0034 | 0.0047 | 0.0061 | 95% |
| Al–At | 2.570 | 1 | 0.0021 | 0.0022 | 0.0027 | 0.0035 | 0.0048 | 0.0061 | 95% |
| Al–At | 2.570 | 1 | 0.0021 | 0.0022 | 0.0027 | 0.0035 | 0.0048 | 0.0061 | 95% |
| Al–At | 2.571 | 1 | 0.0021 | 0.0022 | 0.0027 | 0.0035 | 0.0048 | 0.0061 | 95% |
| Al–At | 2.603 | 1 | 0.0023 | 0.0024 | 0.0031 | 0.0040 | 0.0056 | 0.0072 | 94% |
| Al–At | 2.604 | 1 | 0.0023 | 0.0024 | 0.0031 | 0.0040 | 0.0055 | 0.0071 | 94% |
| Al–At | 2.605 | 1 | 0.0022 | 0.0024 | 0.0030 | 0.0039 | 0.0054 | 0.0069 | 94% |
| Al–At | 2.605 | 1 | 0.0023 | 0.0024 | 0.0031 | 0.0040 | 0.0056 | 0.0072 | 94% |
| Al–At | 2.772 | 1 | 0.0032 | 0.0037 | 0.0054 | 0.0074 | 0.0107 | 0.0140 | 87% |
| Al–At | 2.775 | 1 | 0.0032 | 0.0038 | 0.0055 | 0.0076 | 0.0110 | 0.0144 | 88% |
| Al–At | 2.775 | 1 | 0.0033 | 0.0038 | 0.0055 | 0.0076 | 0.0109 | 0.0144 | 87% |
| Al–At | 2.776 | 1 | 0.0033 | 0.0038 | 0.0056 | 0.0077 | 0.0111 | 0.0146 | 88% |
| Al–At | 2.778 | 1 | 0.0033 | 0.0038 | 0.0055 | 0.0076 | 0.0110 | 0.0144 | 87% |
| Al–At | 2.779 | 1 | 0.0033 | 0.0038 | 0.0056 | 0.0077 | 0.0111 | 0.0146 | 86% |
| Al–At | 2.779 | 1 | 0.0033 | 0.0038 | 0.0056 | 0.0077 | 0.0111 | 0.0146 | 88% |
| Al–At | 2.782 | 1 | 0.0033 | 0.0039 | 0.0057 | 0.0079 | 0.0114 | 0.0150 | 88% |

Where a shell is narrow, a measurement sees its thermal σ² and the static variance of its lengths added together. By kind, and split at any gap of over 0.2 Å, these are:

| Pair | Contacts in the primitive cell | Mean length (Å) | Static variance (Å²) | Thermal σ² at 20 K (Å²) | At 300 K | Range of lengths (Å) | Range of σ² at 300 K |
| --- | --- | --- | --- | --- | --- | --- | --- |
| Mg–At | 24 | 3.071 | 0.0001 | 0.0061 | 0.0241 | 3.049 to 3.089 | 0.0212 to 0.0263 |
| Al–At | 16 | 2.682 | 0.0092 | 0.0027 | 0.0057 | 2.569 to 2.782 | 0.0034 to 0.0079 |

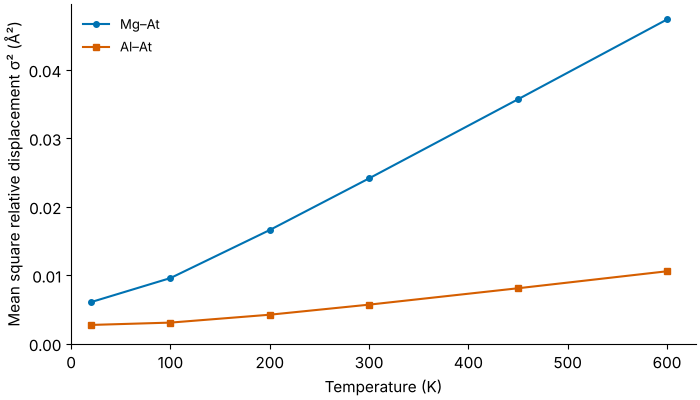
The mean σ² of each kind of near contact in S1. A stiff bond has a small value that rises slowly.

#### Pair distribution

Every pair within 13.5 Å adds a Gaussian of variance σ² at its distance. With ρᵢⱼ(r) the pairs of two elements per Å and per atom, each counted from both of its atoms, ρ the atoms per Å³ and w an element's weight, G(r) = Σ wᵢ·wⱼ·ρᵢⱼ(r)/(⟨w⟩²·r) − 4πr·ρ. Here ρ = 1/42.368. For X-rays w is taken as the atomic number. At 300 K, in 1/Å²:

| r (Å) | X-rays |
| --- | --- |
| 1.20 | −0.36 |
| 1.30 | −0.39 |
| 1.40 | −0.42 |
| 1.50 | −0.44 |
| 1.60 | −0.47 |
| 1.70 | −0.50 |
| 1.80 | −0.53 |
| 1.90 | −0.56 |
| 2.00 | −0.59 |
| 2.10 | −0.62 |
| 2.20 | −0.65 |
| 2.30 | −0.68 |
| 2.40 | −0.71 |
| 2.50 | −0.59 |
| 2.60 | −0.37 |
| 2.70 | −0.53 |
| 2.80 | −0.50 |
| 2.90 | −0.57 |
| 3.00 | −0.55 |
| 3.10 | −0.58 |
| 3.20 | −0.71 |
| 3.30 | −0.87 |
| 3.40 | −0.97 |
| 3.50 | −1.03 |
| 3.60 | −1.05 |
| 3.70 | −1.03 |
| 3.80 | −0.92 |
| 3.90 | −0.58 |
| 4.00 | 0.22 |
| 4.10 | 1.68 |
| 4.20 | 3.57 |
| 4.30 | 5.02 |
| 4.40 | 5.10 |
| 4.50 | 3.80 |
| 4.60 | 2.00 |
| 4.70 | 0.51 |
| 4.80 | −0.39 |
| 4.90 | −0.85 |
| 5.00 | −1.06 |
| 5.10 | −1.13 |
| 5.20 | −1.16 |
| 5.30 | −1.19 |
| 5.40 | −1.25 |
| 5.50 | −1.32 |
| 5.60 | −1.36 |
| 5.70 | −1.30 |
| 5.80 | −1.09 |
| 5.90 | −0.71 |
| 6.00 | −0.25 |
| 6.10 | 0.10 |
| 6.20 | 0.15 |
| 6.30 | −0.10 |
| 6.40 | −0.50 |
| 6.50 | −0.88 |
| 6.60 | −1.13 |
| 6.70 | −1.25 |
| 6.80 | −1.29 |
| 6.90 | −1.26 |
| 7.00 | −1.11 |
| 7.10 | −0.69 |
| 7.20 | 0.19 |
| 7.30 | 1.51 |
| 7.40 | 2.97 |
| 7.50 | 3.99 |
| 7.60 | 4.08 |
| 7.70 | 3.25 |
| 7.80 | 1.88 |
| 7.90 | 0.48 |
| 8.00 | −0.64 |

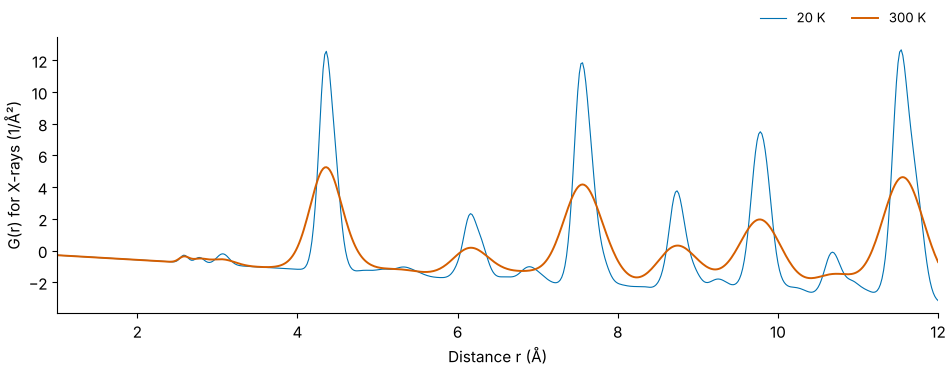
The reduced pair distribution function of S1 at 20 and 300 K, weighted for X-rays. The peaks' widths come from harmonic vibration alone, with no instrument's blur.

#### Kinetic energies and isotopes

An atom's kinetic energy K is half of its share of every mode's energy, and its mean force constant is its mass times its mean square angular frequency. K exceeds the classical 3kT/2 by an amount that, when hot, goes as the force constant over the mass, so among one element's sites the stiffest draws the heavy isotopes most. Modes too soft to count elsewhere are given their classical energy here. For a nominal isotope one unit heavier than the element's mean mass m, whether or not it has one, ln β = (K/kT − 3/2)/(m + 1), to first order in the mass. For the first site below at 300 K that is (40.390/25.852 − 1.5)/(24.30 + 1) = 2.46×10⁻³. Between two phases at equilibrium the difference of their 1000 ln β is the vibrational part of the fractionation, per thousand. In the heaviest elements the nucleus's size matters more.

| Element | Atoms | Nearest neighbour (Å) | K at 20 K (meV) | K at 300 K | K at 600 K | Force constant (N/m) | 1000 ln β at 300 K | At 600 K |
| --- | --- | --- | --- | --- | --- | --- | --- | --- |
| Mg | 1 | 3.060 | 13.369 | 40.390 | 78.368 | 31 | 2.46 | 0.62 |
| Mg | 1 | 3.055 | 13.350 | 40.386 | 78.366 | 31 | 2.46 | 0.62 |
| Mg | 1 | 3.067 | 13.294 | 40.372 | 78.359 | 31 | 2.44 | 0.61 |
| Mg | 1 | 3.049 | 13.447 | 40.410 | 78.378 | 32 | 2.49 | 0.63 |
| Al | 1 | 2.569 | 24.961 | 44.526 | 80.512 | 128 | 7.95 | 2.04 |
| Al | 1 | 2.571 | 24.690 | 44.397 | 80.444 | 125 | 7.77 | 2.00 |
| Al | 1 | 2.570 | 24.809 | 44.452 | 80.473 | 126 | 7.84 | 2.02 |
| Al | 1 | 2.570 | 24.825 | 44.448 | 80.470 | 126 | 7.84 | 2.01 |
| At | 1 | 2.569 | 5.192 | 39.141 | 77.741 | 62 | 0.07 | 0.02 |
| At | 1 | 2.605 | 4.869 | 39.094 | 77.717 | 54 | 0.06 | 0.01 |
| At | 1 | 3.060 | 4.929 | 38.988 | 77.661 | 35 | 0.04 | 0.01 |
| At | 1 | 3.072 | 4.904 | 38.985 | 77.659 | 34 | 0.04 | 0.01 |
| At | 1 | 2.603 | 4.825 | 39.084 | 77.712 | 52 | 0.06 | 0.01 |
| At | 1 | 3.049 | 4.919 | 38.988 | 77.661 | 35 | 0.04 | 0.01 |
| At | 1 | 2.571 | 5.187 | 39.142 | 77.741 | 62 | 0.07 | 0.02 |
| At | 1 | 2.775 | 5.363 | 39.100 | 77.718 | 54 | 0.06 | 0.01 |
| At | 1 | 2.605 | 4.829 | 39.084 | 77.711 | 52 | 0.06 | 0.01 |
| At | 1 | 3.061 | 4.895 | 38.985 | 77.660 | 34 | 0.04 | 0.01 |
| At | 1 | 2.570 | 5.187 | 39.140 | 77.740 | 62 | 0.07 | 0.02 |
| At | 1 | 2.778 | 5.352 | 39.098 | 77.717 | 54 | 0.06 | 0.01 |
| At | 1 | 3.052 | 4.926 | 38.987 | 77.661 | 35 | 0.04 | 0.01 |
| At | 1 | 3.065 | 4.888 | 38.983 | 77.659 | 34 | 0.04 | 0.01 |
| At | 1 | 2.775 | 5.332 | 39.097 | 77.717 | 54 | 0.06 | 0.01 |
| At | 1 | 3.055 | 4.935 | 38.990 | 77.662 | 35 | 0.04 | 0.01 |
| At | 1 | 2.570 | 5.183 | 39.141 | 77.741 | 62 | 0.07 | 0.02 |
| At | 1 | 2.604 | 4.849 | 39.087 | 77.713 | 53 | 0.06 | 0.01 |
| At | 1 | 2.772 | 5.341 | 39.098 | 77.717 | 54 | 0.06 | 0.01 |
| At | 1 | 3.067 | 4.899 | 38.985 | 77.660 | 35 | 0.04 | 0.01 |

### Limits

As a test, six supercells were drawn from the harmonic phonons' own distribution of displacements, with zero-point motion. This is the rms force that the harmonic constants miss in them, as a share of the whole, at the first of 100, 300 and 600 K where it passes 40%. A large share need not shift an element's mean frequency much.

| T (K) | All atoms of S1 | Mg | Al | At |
| --- | --- | --- | --- | --- |
| 300 | 37% | 50% | 28% | 38% |
| 600 | 52% | 64% | 43% | 52% |

The motion is harmonic, so the peaks are symmetric. These values have no error bar of their own. In S1 52% of the rms force at 600 K isn't harmonic, so its values at that temperature and above are rough. For Mg in S1 50% of the rms force isn't harmonic at 300 K, so that element's motion is rough from there. No separate long-range electric term is added to the phonons, so the splitting of longitudinal from transverse optical modes is missing at Γ and rough near it. No neutron scattering length is tabulated for At in pymatgen, so no G(r) is given for neutrons.

## Optical properties of MgAlAt5 in polymorph S1

It is one ordered structure, in space group P1.

#### Set-up

The cell has 28 atoms, and these vectors in Å, which fix the axes x, y and z and all fractional coordinates: a₁ = (7.3965, -0.0008, 0.0103); a₂ = (-0.0003, 8.7151, 0.0007); a₃ = (1.3440, 2.2029, 17.9087). The ground state is that of r²SCAN+rVV10 in VASP, at 600 eV on a 3×2×1 mesh, with 360 valence electrons.

```
       N       E                     dE             d eps       ncg     rms          rms(c)
DAV:   1    -0.124628563569E+04   -0.12463E+04   -0.64158E+00  2304   0.129E+01    0.285E+00
DAV:   2    -0.124619959961E+04    0.86036E-01   -0.73569E-01  2928   0.489E+00    0.205E+00
DAV:   3    -0.124619562014E+04    0.39795E-02   -0.34172E-01  2856   0.229E+00    0.728E-01
DAV:   4    -0.124619221722E+04    0.34029E-02   -0.67738E-02  2688   0.151E+00    0.747E-01
DAV:   5    -0.124619334828E+04   -0.11311E-02   -0.10357E-02  2720   0.674E-01    0.535E-01
DAV:   6    -0.124619330139E+04    0.46890E-04   -0.30872E-03  2696   0.357E-01    0.343E-01
DAV:   7    -0.124619334323E+04   -0.41847E-04   -0.10165E-03  2872   0.349E-01    0.339E-01
DAV:   8    -0.124619320353E+04    0.13971E-03   -0.45229E-04  2664   0.214E-01    0.143E-01
DAV:   9    -0.124619320875E+04   -0.52243E-05   -0.65067E-05  2032   0.586E-02
   1 F= -.12461932E+04 E0= -.12461932E+04  d E =-.101941E-35
```

Its density was then held while many empty bands were found on other meshes. ε₂ is the sum of the squared dipoles of all the vertical transitions at each energy, broadened by Gaussians of 0.1 eV, since tetrahedra need too much memory in so large a cell. This treats electrons and holes as independent, so it has no excitons, no local fields and no transitions that need a phonon. These are the optical run's main settings.

```
ENCUT = 600
NBANDS = 500
ISMEAR = 0
SIGMA = 0.1
METAGGA = R2SCAN
LUSE_VDW = True
BPARAM = 11.95
CPARAM = 0.0093
ICHARG = 11
LOPTICS = True
OMEGAMAX = 120
NEDOS = 12001
CSHIFT = 1e-06
```

#### Convergence

Both meshes are moved off Γ by half a step, along each axis that has more than one point. A point that lies right on a light band's edge gives that edge too much weight, and here the edge is at Γ.

On the 3×3×1 mesh VASP's real part begins with the static tensor:

```
  frequency dependent      REAL DIELECTRIC FUNCTION (independent particle, no local field effects) density-density
     E(ev)        X           Y           Z
    0.000000    5.012308    4.997618    5.145210
```

On the 4×4×2 mesh VASP's real part begins with the static tensor:

```
  frequency dependent      REAL DIELECTRIC FUNCTION (independent particle, no local field effects) density-density
     E(ev)        X           Y           Z
    0.000000    5.052845    5.026372    5.103174
```

| Mesh | Distinct points | Bands | Complete to (eV) | Least direct gap (eV) | ε₁(0) along x | Along y | Along z | Mean |
| --- | --- | --- | --- | --- | --- | --- | --- | --- |
| 3×3×1 | 5 | 512 | 23.04 | 2.357 | 5.012 | 4.997 | 5.144 | 5.051 |
| 4×4×2 | 16 | 512 | 22.89 | 2.223 | 5.052 | 5.026 | 5.103 | 5.060 |

A run is complete up to its top band's lowest level, measured from the valence top. VASP rounds the number of bands up to suit its processors, so two meshes can have unlike numbers. The finer mesh is the one used from here on. As a check, the static limit was also summed directly from the dipoles at the mesh's points, as ε = 1 + (8π e²/V) Σ w r²/ΔE, where r² is the squared dipole as a mean over x, y and z, with e² = 14.400 eV Å, V = 1154.29 Å³ and w each point's weight with its spins. That gives 5.060, against 5.061 from VASP. Up to 20 eV, where both runs are complete, this sum is 4.988 on the coarser mesh and 4.997 on the finer. The table shows how this sum and the oscillator strengths build up with the transitions' energy.

| Up to (eV) | ε₁(0) so far | Electrons' worth of strength |
| --- | --- | --- |
| 3 | 1.040 | 0.25 |
| 4 | 1.364 | 3.61 |
| 5 | 1.933 | 13.55 |
| 6 | 2.847 | 36.66 |
| 7 | 3.486 | 59.09 |
| 8 | 4.103 | 87.94 |
| 9 | 4.428 | 107.37 |
| 10 | 4.617 | 121.54 |
| 12 | 4.815 | 141.10 |
| 14 | 4.897 | 152.46 |
| 16 | 4.940 | 160.42 |
| 18 | 4.971 | 167.97 |
| 20 | 4.997 | 175.76 |
| 22 | 5.012 | 181.38 |
| 24 | 5.020 | 184.83 |
| 26 | 5.023 | 186.28 |
| 28 | 5.023 | 186.65 |
| 30 | 5.024 | 186.75 |
| all | 5.060 | 267.28 |

A complete set of bands would give about the cell's 360 electrons, so 93 are missing, all in transitions above 22.89 eV. One electron's strength at the energy ΔE adds (4π e² ħ²/mV)/ΔE² = 1.19 eV²/ΔE² to the static permittivity. So the permittivity here is too low, by at most 93 × 1.19/22.89² = 0.21, and by less as far as those transitions lie higher.

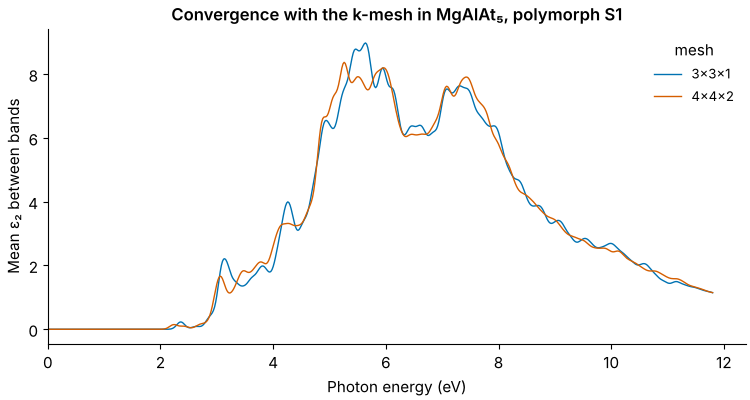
The mean ε₂ of transitions between bands on each k-mesh, as calculated, with no shift and no further smoothing.

#### The gap

The band edges were sought on the finer mesh and in a further run at the held density, at Γ and at the band edges' own points. These are VASP's levels in eV round the gap, where the edges and the least direct gap lie.

```
 k-point     2 :       0.0000    0.0000    0.0000
  band No.  band energies     occupation
    179       1.0822      2.00000
    180       1.1578      2.00000
    181       2.9734      0.00000
    182       3.4783      0.00000
```

So r²SCAN+rVV10 has the valence top at Γ and the conduction bottom at Γ, and its gap is 2.9734 − 1.1578 = 1.816 eV. The least direct gap is 1.816 eV, at Γ.

A semilocal functional tends to make gaps too narrow, so the levels were calculated again in the hybrid HSE06. A gap needs fewer k-points than a spectrum does. It was run at 500 eV on a 2×2×1 mesh, with the band edges' own points added at no weight where the mesh lacks them. r²SCAN was run first with the same settings and no rVV10, to give the starting orbitals and a gap to compare with.

```
 k-point     1 :       0.0000    0.0000    0.0000
  band No.  band energies     occupation
    179       1.0916      2.00000
    180       1.1673      2.00000
    181       3.0314      0.00000
    182       3.5131      0.00000
```

Its gap is 3.0314 − 1.1673 = 1.864 eV, and its least direct gap among these few points 1.864 eV. The hybrid then took these settings and cycles.

```
ENCUT = 500
NBANDS = 200
GGA = PE
LHFCALC = True
HFSCREEN = 0.20787
PRECFOCK = Fast
```

```
       N       E                     dE             d eps       ncg     rms          rms(c)
DAV:   1    -0.815031876623E+02   -0.81503E+02   -0.57618E+00  2376   0.104E+01    0.101E+01
DAV:   2    -0.815414073978E+02   -0.38220E-01   -0.25882E-01  3008   0.323E+00    0.983E+00
DAV:   3    -0.815376866352E+02    0.37208E-02   -0.16490E-02  2048   0.811E-01    0.858E+00
DAV:   4    -0.815349598513E+02    0.27268E-02   -0.24640E-03  1352   0.359E-01    0.665E+00
DAV:   5    -0.815337357681E+02    0.12241E-02   -0.24691E-03  1256   0.202E-01    0.503E+00
DAV:   6    -0.815332288861E+02    0.50688E-03   -0.67501E-04   992   0.206E-01    0.379E+00
DAV:   7    -0.815330205072E+02    0.20838E-03   -0.88899E-04   968   0.213E-01
   1 F= -.81533021E+02 E0= -.81533021E+02  d E =-.639012E-23
```

These are its levels at every point that was run.

```
 k-point     1 :       0.0000    0.0000    0.0000
  band No.  band energies     occupation
    179       0.7485      2.00000
    180       0.8295      2.00000
    181       2.9824      0.00000
    182       3.5526      0.00000
 k-point     2 :       0.5000    0.0000    0.0000
  band No.  band energies     occupation
    179       0.4774      2.00000
    180       0.4806      2.00000
    181       3.5597      0.00000
    182       3.5730      0.00000
 k-point     3 :       0.0000    0.5000    0.0000
  band No.  band energies     occupation
    179       0.5447      2.00000
    180       0.5496      2.00000
    181       3.9215      0.00000
    182       3.9309      0.00000
 k-point     4 :       0.5000    0.5000    0.0000
  band No.  band energies     occupation
    179       0.2779      2.00000
    180       0.2841      2.00000
    181       4.0287      0.00000
    182       4.0413      0.00000
```

The valence top lies at Γ and the conduction bottom at Γ, so the gap is 2.9824 − 0.8295 = 2.153 eV. Among these points the least direct gap is 2.153 eV, at Γ. At the same settings the hybrid thus changes the gap by +0.289 eV. Those settings, with no rVV10, a lower cutoff and fewer points, take the gap from r²SCAN+rVV10's 1.816 to 1.864 eV, which no error bar here covers. Against the gap of the spectrum's own bands, HSE06's lies 2.1529 − 1.8156 = 0.3373 eV higher. Moving all their empty levels up by that puts their least direct gap at 1.816 + 0.337 = 2.15 eV.

For an error bar both were run again on a 2×1×1 mesh. First r²SCAN, then HSE06:

```
 k-point     1 :       0.0000    0.0000    0.0000
  band No.  band energies     occupation
    179       1.1033      2.00000
    180       1.1831      2.00000
    181       3.0600      0.00000
    182       3.5447      0.00000
```

```
 k-point     1 :       0.0000    0.0000    0.0000
  band No.  band energies     occupation
    179       0.7173      2.00000
    180       0.8488      2.00000
    181       3.0301      0.00000
    182       3.6005      0.00000
```

Here the gaps are 3.0600 − 1.1831 = 1.877 eV and 3.0301 − 0.8488 = 2.181 eV, so the hybrid's change is +0.304 eV. HSE06's gaps on the two meshes differ by |2.1529 − 2.1813| = 0.0284 eV.

Heavy atoms' orbitals make up part of the band edges, so r²SCAN was also run with spinors and spin–orbit coupling, self-consistently on a 2×2×1 mesh with the band edges' own points added. Without the coupling it gave edges that are already printed above. These are the edges with it, where each level holds one electron.

```
 k-point     1 :       0.0000    0.0000    0.0000
  band No.  band energies     occupation
    357       1.3104      1.00000
    358       1.3104      1.00000
    359       1.9745      1.00000
    360       1.9745      1.00000
    361       3.0931      0.00000
    362       3.0931      0.00000
    363       3.5271      0.00000
    364       3.5271      0.00000
```

The gap goes from 3.0314 − 1.1673 = 1.864 eV to 3.0931 − 1.9745 = 1.119 eV, a change of -0.746 eV. Added to HSE06's gap, that gives 1.41 eV. The spectrum below leaves the coupling out.

#### Which transitions are allowed

A transition's oscillator strength along an axis is f = ΔE |r|² / (ħ²/2m), with r the dipole between its two states, read from VASP's file WAVEDER. It is added up over degenerate levels, for one spin. ħ²/2m is 3.810 eV Å². Here and below, physical constants are CODATA's. V1 is the highest filled band and C1 the lowest empty one. Here a transition counts as allowed if f reaches 0.05 along some axis, as forbidden if it stays under 0.001, and as weak in between. These are the lowest at the points of the further run, among those from at most the 11 highest filled bands to at most the 7 lowest empty ones, with r²SCAN+rVV10's own energies.

At (0.125, 0.125, 0.25):

| ΔE (eV) | From | To | r² along x, y, z (Å²) | f along x | f along y | f along z | Kind |
| --- | --- | --- | --- | --- | --- | --- | --- |
| 2.223 | V1 (At p 99%) | C1 (At p 48%, Al s 23% and At s 20%) | 0.1360, 0.1307, 0.0001 | 0.0794 | 0.0763 | 0.0001 | allowed |
| 2.400 | V2 (At p 98%) | C1 (At p 48%, Al s 23% and At s 20%) | 0.0205, 0.1071, 0.0108 | 0.0129 | 0.0675 | 0.0068 | allowed |
| 2.492 | V1 (At p 99%) | C2 (At p 51%, Al s 27% and At s 12%) | 0.0592, 0.0080, 0.0006 | 0.0387 | 0.0053 | 0.0004 | weak |
| 2.641 | V1 (At p 99%) | C3 (At p 44%, Al s 26% and At d 13%) | 0.0006, 0.0037, 0.0006 | 0.0004 | 0.0026 | 0.0004 | weak |
| 2.669 | V2 (At p 98%) | C2 (At p 51%, Al s 27% and At s 12%) | 0.0125, 0.0095, 0.0005 | 0.0088 | 0.0066 | 0.0003 | weak |
| 2.759 | V3 (At p 99%) | C1 (At p 48%, Al s 23% and At s 20%) | 0.0357, 0.0051, 0.0010 | 0.0259 | 0.0037 | 0.0007 | weak |
| 2.788 | V1 (At p 99%) | C4 (At p 33%, Mg s 28% and At d 17%) | 0.0001, 0.0011, 0.0001 | 0.0001 | 0.0008 | 0.0000 | forbidden |
| 2.818 | V2 (At p 98%) | C3 (At p 44%, Al s 26% and At d 13%) | 0.0000, 0.0005, 0.0000 | 0.0000 | 0.0004 | 0.0000 | forbidden |
| 2.837 | V4 (At p 99%) | C1 (At p 48%, Al s 23% and At s 20%) | 0.0040, 0.0048, 0.0016 | 0.0030 | 0.0036 | 0.0012 | weak |
| 2.848 | V1 (At p 99%) | C5 (At p 51%, Al s 30% and At d 11%) | 0.0002, 0.0001, 0.0022 | 0.0002 | 0.0001 | 0.0016 | weak |
| 2.965 | V2 (At p 98%) | C4 (At p 33%, Mg s 28% and At d 17%) | 0.0001, 0.0000, 0.0002 | 0.0001 | 0.0000 | 0.0002 | forbidden |
| 2.983 | V5 (At p 99%) | C1 (At p 48%, Al s 23% and At s 20%) | 0.0904, 0.1032, 0.0847 | 0.0708 | 0.0808 | 0.0664 | allowed |

At Γ:

| ΔE (eV) | From | To | r² along x, y, z (Å²) | f along x | f along y | f along z | Kind |
| --- | --- | --- | --- | --- | --- | --- | --- |
| 1.816 | V1 (At p 99%) | C1 (At p 36%, At s 31% and Al s 23%) | 0.7920, 0.0000, 0.0137 | 0.3774 | 0.0000 | 0.0065 | allowed |
| 1.891 | V2 (At p 99%) | C1 (At p 36%, At s 31% and Al s 23%) | 0.0000, 0.6799, 0.0001 | 0.0000 | 0.3375 | 0.0000 | allowed |
| 2.321 | V1 (At p 99%) | C2 (At p 48%, Al s 27% and At s 14%) | 0.0001, 0.0000, 0.0000 | 0.0000 | 0.0000 | 0.0000 | forbidden |
| 2.377 | V3 (At p 99%) | C1 (At p 36%, At s 31% and Al s 23%) | 0.0000, 0.0003, 0.0000 | 0.0000 | 0.0002 | 0.0000 | forbidden |
| 2.396 | V2 (At p 99%) | C2 (At p 48%, Al s 27% and At s 14%) | 0.0000, 0.0000, 0.0000 | 0.0000 | 0.0000 | 0.0000 | forbidden |
| 2.520 | V1 (At p 99%) | C3 (At p 44%, Al s 29% and At d 13%) | 0.0000, 0.0000, 0.0000 | 0.0000 | 0.0000 | 0.0000 | forbidden |
| 2.527 | V4 (At p 99%) | C1 (At p 36%, At s 31% and Al s 23%) | 0.0212, 0.0000, 0.0186 | 0.0140 | 0.0000 | 0.0123 | weak |
| 2.535 | V1 (At p 99%) | C4 (Mg s 41%, At p 27% and At d 19%) | 0.0000, 0.0002, 0.0000 | 0.0000 | 0.0001 | 0.0000 | forbidden |
| 2.551 | V5 (At p 99%) | C1 (At p 36%, At s 31% and Al s 23%) | 2.3789, 0.0035, 2.2497 | 1.5930 | 0.0023 | 1.5065 | allowed |
| 2.595 | V2 (At p 99%) | C3 (At p 44%, Al s 29% and At d 13%) | 0.0000, 0.0000, 0.0000 | 0.0000 | 0.0000 | 0.0000 | forbidden |
| 2.611 | V2 (At p 99%) | C4 (Mg s 41%, At p 27% and At d 19%) | 0.0001, 0.0000, 0.0000 | 0.0001 | 0.0000 | 0.0000 | forbidden |
| 2.641 | V6 (At p 99%) | C1 (At p 36%, At s 31% and Al s 23%) | 0.0009, 0.0062, 0.0015 | 0.0006 | 0.0043 | 0.0010 | weak |

The lowest transition, at Γ, goes from At p 99% to At p 36%, At s 31% and Al s 23%. It is allowed, with f = 0.377 along x.

#### The spectrum

These are rows of VASP's imaginary part, every 0.1 eV and then every 0.5, on the 4×4×2 mesh, from just under the gap, before any shift.

```
  frequency dependent IMAGINARY DIELECTRIC FUNCTION (independent particle, no local field effects) density-density
     E(ev)      X         Y         Z
    1.600000    0.000000    0.000000    0.000000
    1.700000    0.000000    0.000000    0.000000
    1.800000    0.000000    0.000000    0.000000
    1.900000    0.000004    0.000003    0.000000
    2.000000    0.001033    0.000750    0.000014
    2.100000    0.039090    0.027939    0.000584
    2.200000    0.217517    0.153044    0.004401
    2.300000    0.195184    0.157298    0.023852
    2.400000    0.095100    0.134857    0.069019
    2.500000    0.082004    0.068513    0.036953
    2.600000    0.112831    0.063064    0.031914
    2.700000    0.271356    0.139086    0.065327
    2.800000    0.361982    0.206934    0.079655
    2.900000    0.836118    0.358225    0.487376
    3.000000    1.845355    0.980659    1.440870
    3.100000    1.861490    1.483476    1.465800
    3.200000    1.410096    1.139591    0.964891
    3.300000    1.532598    1.177661    1.085316
    3.400000    1.907427    1.362127    1.787379
    3.500000    2.087826    1.407630    1.957706
    3.600000    1.705946    1.852556    1.859832
    3.700000    1.915397    2.262135    1.835146
    3.800000    2.190368    2.235399    1.853976
    3.900000    2.260790    1.917922    2.089872
    4.000000    2.901768    2.273364    2.657008
    4.100000    3.492386    3.374086    2.634916
    4.200000    3.323408    3.114339    3.467865
    4.300000    2.856491    2.767423    4.349732
    4.400000    3.130117    2.224989    4.373427
    4.500000    3.467806    2.388861    4.020173
    4.600000    3.285891    3.669336    4.061028
    4.700000    3.235278    4.544226    4.707157
    4.800000    5.144976    5.171100    6.584576
    4.900000    6.515161    6.168870    7.209729
    5.000000    7.265451    7.188415    6.139607
    5.100000    7.742666    8.019631    6.382912
    5.200000    7.512796    8.698777    7.863822
    5.300000    8.305453    8.886287    7.505980
    5.400000    8.425055    8.032963    6.763807
    5.500000    8.576446    7.889325    7.384525
    5.600000    7.702105    6.720363    8.706680
    5.700000    7.055961    6.707211    8.895527
    5.800000    7.412914    7.944258    8.443100
    5.900000    7.243851    8.851846    8.333195
    6.000000    6.809679    9.425145    8.251523
    6.100000    6.962156    8.676080    7.121059
    6.200000    6.442356    7.030300    6.565242
    6.300000    5.908590    6.207472    6.213219
    6.400000    5.886735    6.318384    6.004715
    6.500000    5.851794    6.216235    6.207748
    6.600000    6.038800    5.916499    6.419367
    6.700000    6.387343    5.556853    6.427739
    6.800000    6.504800    5.738724    6.536382
    6.900000    6.663725    6.346793    6.791100
    7.000000    6.849519    7.167567    7.702715
    7.100000    7.141301    7.526350    8.074584
    7.200000    6.739568    7.298486    7.913592
    7.300000    6.970975    7.836769    8.118150
    7.400000    7.701465    8.097926    7.853427
    7.500000    7.809230    8.047706    7.470095
    7.600000    6.776122    7.542030    7.563845
    7.700000    6.435245    6.808687    7.862556
    7.800000    6.300407    6.020348    7.863090
    7.900000    5.479855    5.843009    7.134868
    8.000000    5.220666    5.923327    6.277543
    8.100000    5.099100    5.470146    5.646476
    8.200000    4.901204    5.183391    5.058011
    8.300000    4.466024    4.646199    4.553039
    8.400000    4.288335    4.362326    4.241412
    8.500000    4.363228    4.291740    3.927795
    8.600000    4.421587    4.178573    3.535404
    8.700000    4.387200    3.834968    3.296163
    8.800000    4.115578    3.690666    3.094469
    8.900000    3.796706    3.747427    2.992318
    9.000000    3.597640    3.802027    2.921475
    9.100000    3.328288    3.570705    2.779101
    9.200000    3.242550    3.208112    2.619441
    9.300000    3.108555    3.031770    2.641385
    9.400000    3.015901    2.929280    2.616044
    9.500000    2.952040    2.857211    2.572942
    9.600000    2.833581    2.625320    2.528799
    9.700000    2.736331    2.407744    2.538876
    9.800000    2.738722    2.353824    2.520979
    9.900000    2.723690    2.255716    2.611858
   10.000000    2.628090    2.175784    2.522394
   10.100000    2.552467    2.334916    2.466603
   10.200000    2.380482    2.309877    2.399200
   10.300000    2.167411    2.093473    2.346399
   10.400000    2.076711    1.973460    2.267773
   10.500000    1.951458    1.918435    2.107856
   10.600000    1.857115    1.843746    1.929287
   10.700000    1.917379    1.761644    1.809075
   10.800000    1.994302    1.729466    1.737100
   10.900000    1.930475    1.651911    1.598133
   11.000000    1.793253    1.576403    1.521490
   11.100000    1.734617    1.501647    1.523190
   11.200000    1.710527    1.487672    1.498007
   11.300000    1.585724    1.489871    1.348693
   11.400000    1.497065    1.418072    1.204672
   11.500000    1.410260    1.361353    1.176244
   11.600000    1.310534    1.298180    1.187376
   11.700000    1.238091    1.219445    1.139504
   11.800000    1.174278    1.193129    1.071774
   12.000000    1.158262    1.116483    1.057703
   12.500000    0.956418    0.933743    0.991759
   13.000000    0.841696    0.845617    0.822848
   13.500000    0.677612    0.688311    0.684279
   14.000000    0.612526    0.593565    0.597245
   14.500000    0.532769    0.546621    0.541430
   15.000000    0.496713    0.527361    0.479916
   15.500000    0.443832    0.447002    0.473606
   16.000000    0.411800    0.431822    0.460987
   16.500000    0.347096    0.350113    0.409186
   17.000000    0.406923    0.435477    0.470856
   17.500000    0.386850    0.458985    0.405521
   18.000000    0.488263    0.446097    0.464013
   18.500000    0.420228    0.431140    0.408381
   19.000000    0.381754    0.375310    0.379190
   19.500000    0.321854    0.324989    0.337581
   20.000000    0.323039    0.323147    0.304412
   20.500000    0.269378    0.290668    0.289725
   21.000000    0.246103    0.249696    0.239279
   21.500000    0.239297    0.212877    0.209669
   22.000000    0.206518    0.190576    0.183869
   22.500000    0.175047    0.174064    0.160222
```

Every transition under 30 eV was moved up by the 0.337 eV that brings the gap to HSE06's, with its dipole kept, and ε₁ was found again. That takes the mean static permittivity from 5.06 to 4.85, with principal values from 4.82 to 4.90.

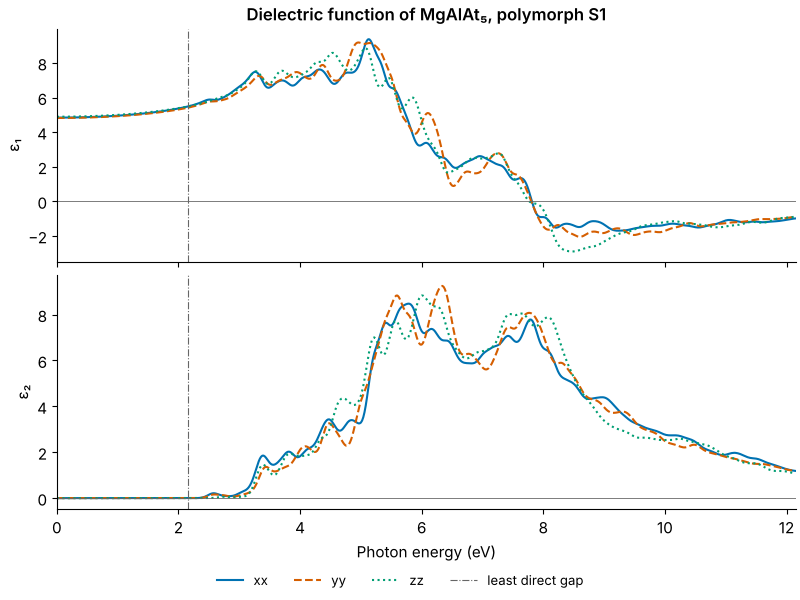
The real (top) and imaginary (bottom) diagonal parts of the dielectric tensor from independent transitions in r²SCAN+rVV10, moved up by 0.34 eV to HSE06's gap, smoothed by 0.05 eV.

The table gives the tensor that results, in the axes above, each value as a mean over 0.02 eV. The complex index is n + ik = √ε, the absorption coefficient is α = 4πk/λ, and the reflectance face on is |(√ε − 1)/(√ε + 1)|². In the table n, k and α are those of the mean of the tensor's diagonal, and R is the mean over its three principal polarisations.

| Energy (eV) | ε₁ xx | ε₁ yy | ε₁ zz | ε₁ xy | ε₁ xz | ε₁ yz | ε₂ xx | ε₂ yy | ε₂ zz | ε₂ xy | ε₂ xz | ε₂ yz | n | k | α (1/µm) | R (%) |
| --- | --- | --- | --- | --- | --- | --- | --- | --- | --- | --- | --- | --- | --- | --- | --- | --- |
| 0.0 | 4.84 | 4.82 | 4.89 | 0.00 | -0.02 | 0.00 | 0.00 | 0.00 | 0.00 | 0.00 | 0.00 | 0.00 | 2.202 | 0.000 | 0.00 | 14.1 |
| 0.5 | 4.86 | 4.84 | 4.91 | 0.00 | -0.02 | 0.00 | 0.00 | 0.00 | 0.00 | 0.00 | 0.00 | 0.00 | 2.208 | 0.000 | 0.00 | 14.2 |
| 1.0 | 4.95 | 4.92 | 5.00 | 0.00 | -0.02 | 0.00 | 0.00 | 0.00 | 0.00 | 0.00 | 0.00 | 0.00 | 2.226 | 0.000 | 0.00 | 14.4 |
| 1.2 | 5.00 | 4.97 | 5.05 | 0.00 | -0.02 | 0.00 | 0.00 | 0.00 | 0.00 | 0.00 | 0.00 | 0.00 | 2.237 | 0.000 | 0.00 | 14.6 |
| 1.3 | 5.03 | 5.00 | 5.08 | 0.00 | -0.02 | 0.00 | 0.00 | 0.00 | 0.00 | 0.00 | 0.00 | 0.00 | 2.244 | 0.000 | 0.00 | 14.7 |
| 1.4 | 5.07 | 5.03 | 5.11 | 0.00 | -0.02 | 0.00 | 0.00 | 0.00 | 0.00 | 0.00 | 0.00 | 0.00 | 2.251 | 0.000 | 0.00 | 14.8 |
| 1.5 | 5.10 | 5.07 | 5.14 | 0.00 | -0.02 | 0.00 | 0.00 | 0.00 | 0.00 | 0.00 | 0.00 | 0.00 | 2.259 | 0.000 | 0.00 | 14.9 |
| 1.6 | 5.15 | 5.11 | 5.18 | 0.00 | -0.02 | 0.00 | 0.00 | 0.00 | 0.00 | 0.00 | 0.00 | 0.00 | 2.268 | 0.000 | 0.00 | 15.1 |
| 1.7 | 5.19 | 5.15 | 5.23 | 0.00 | -0.02 | 0.00 | 0.00 | 0.00 | 0.00 | 0.00 | 0.00 | 0.00 | 2.278 | 0.000 | 0.00 | 15.2 |
| 1.8 | 5.24 | 5.20 | 5.27 | 0.00 | -0.02 | 0.00 | 0.00 | 0.00 | 0.00 | 0.00 | 0.00 | 0.00 | 2.289 | 0.000 | 0.00 | 15.4 |
| 1.9 | 5.30 | 5.25 | 5.33 | 0.00 | -0.02 | 0.00 | 0.00 | 0.00 | 0.00 | 0.00 | 0.00 | 0.00 | 2.300 | 0.000 | 0.00 | 15.5 |
| 2.0 | 5.36 | 5.31 | 5.38 | 0.00 | -0.02 | 0.00 | 0.00 | 0.00 | 0.00 | 0.00 | 0.00 | 0.00 | 2.313 | 0.000 | 0.00 | 15.7 |
| 2.1 | 5.44 | 5.37 | 5.45 | 0.00 | -0.02 | 0.00 | 0.00 | 0.00 | 0.00 | 0.00 | 0.00 | 0.00 | 2.328 | 0.000 | 0.00 | 15.9 |
| 2.2 | 5.52 | 5.45 | 5.52 | 0.00 | -0.02 | 0.00 | 0.00 | 0.00 | 0.00 | 0.00 | 0.00 | 0.00 | 2.344 | 0.000 | 0.00 | 16.2 |
| 2.3 | 5.62 | 5.53 | 5.60 | 0.00 | -0.01 | 0.00 | 0.00 | 0.00 | 0.00 | 0.00 | 0.00 | 0.00 | 2.363 | 0.000 | 0.00 | 16.4 |
| 2.4 | 5.76 | 5.65 | 5.68 | 0.00 | -0.01 | 0.00 | 0.02 | 0.01 | 0.00 | 0.00 | 0.00 | 0.00 | 2.388 | 0.002 | 0.04 | 16.8 |
| 2.5 | 5.91 | 5.78 | 5.79 | 0.00 | 0.00 | -0.01 | 0.15 | 0.11 | 0.00 | 0.01 | 0.01 | 0.00 | 2.414 | 0.018 | 0.46 | 17.2 |
| 2.6 | 5.84 | 5.76 | 5.91 | -0.02 | 0.00 | -0.01 | 0.24 | 0.17 | 0.01 | -0.01 | 0.03 | 0.00 | 2.416 | 0.029 | 0.78 | 17.2 |
| 2.7 | 5.92 | 5.84 | 6.03 | 0.01 | 0.00 | 0.00 | 0.11 | 0.13 | 0.06 | -0.01 | 0.03 | -0.01 | 2.435 | 0.020 | 0.56 | 17.5 |
| 2.8 | 6.11 | 5.92 | 6.11 | 0.00 | -0.01 | 0.00 | 0.09 | 0.10 | 0.06 | 0.00 | 0.02 | 0.01 | 2.459 | 0.017 | 0.47 | 17.8 |
| 2.9 | 6.36 | 6.12 | 6.30 | 0.00 | 0.03 | -0.01 | 0.08 | 0.05 | 0.02 | 0.00 | 0.02 | 0.00 | 2.502 | 0.010 | 0.30 | 18.4 |
| 3.0 | 6.64 | 6.35 | 6.52 | 0.00 | 0.04 | -0.01 | 0.22 | 0.11 | 0.06 | 0.00 | 0.09 | 0.00 | 2.550 | 0.026 | 0.79 | 19.1 |
| 3.1 | 6.88 | 6.56 | 6.81 | 0.00 | 0.03 | -0.02 | 0.32 | 0.18 | 0.07 | 0.00 | 0.07 | 0.00 | 2.598 | 0.036 | 1.14 | 19.7 |
| 3.2 | 7.37 | 6.87 | 7.36 | -0.01 | 0.18 | -0.04 | 0.59 | 0.27 | 0.27 | 0.00 | 0.20 | -0.01 | 2.685 | 0.070 | 2.28 | 20.9 |
| 3.3 | 7.56 | 7.31 | 7.61 | 0.02 | -0.15 | -0.02 | 1.51 | 0.67 | 1.13 | -0.05 | 0.62 | -0.11 | 2.745 | 0.201 | 6.72 | 22.0 |
| 3.4 | 6.75 | 7.11 | 6.94 | 0.09 | -0.69 | 0.15 | 1.99 | 1.43 | 1.57 | 0.04 | 0.09 | -0.01 | 2.652 | 0.313 | 10.80 | 21.0 |
| 3.5 | 6.50 | 6.64 | 6.70 | -0.02 | -0.21 | -0.01 | 1.46 | 1.26 | 1.11 | 0.11 | -0.29 | 0.10 | 2.583 | 0.247 | 8.78 | 19.9 |
| 3.6 | 6.86 | 6.88 | 7.24 | -0.14 | 0.03 | -0.02 | 1.46 | 1.14 | 0.93 | 0.03 | -0.05 | -0.01 | 2.654 | 0.221 | 8.07 | 20.8 |
| 3.7 | 7.02 | 7.05 | 7.65 | -0.06 | -0.09 | 0.00 | 1.74 | 1.29 | 1.53 | -0.14 | 0.19 | 0.05 | 2.706 | 0.281 | 10.53 | 21.6 |
| 3.8 | 6.85 | 7.16 | 7.32 | 0.07 | -0.31 | -0.06 | 2.11 | 1.39 | 1.98 | -0.07 | 0.12 | -0.01 | 2.688 | 0.340 | 13.10 | 21.6 |
| 3.9 | 6.60 | 7.49 | 7.13 | 0.06 | -0.29 | 0.03 | 1.84 | 1.63 | 1.89 | -0.03 | 0.01 | -0.03 | 2.681 | 0.333 | 13.15 | 21.5 |
| 4.0 | 7.07 | 7.43 | 7.25 | 0.11 | -0.33 | 0.02 | 1.76 | 2.16 | 1.82 | 0.02 | -0.02 | 0.06 | 2.716 | 0.353 | 14.29 | 22.0 |
| 4.1 | 7.22 | 7.12 | 7.45 | 0.02 | -0.32 | -0.06 | 2.15 | 2.31 | 1.86 | 0.10 | -0.12 | 0.06 | 2.723 | 0.386 | 16.06 | 22.3 |
| 4.2 | 7.32 | 7.05 | 7.82 | -0.04 | -0.31 | -0.12 | 2.19 | 2.04 | 1.93 | 0.04 | -0.07 | -0.01 | 2.745 | 0.374 | 15.94 | 22.5 |
| 4.3 | 7.68 | 7.70 | 8.12 | -0.01 | -0.52 | -0.05 | 2.64 | 1.99 | 2.49 | 0.01 | -0.19 | -0.12 | 2.831 | 0.420 | 18.29 | 23.7 |
| 4.4 | 7.51 | 7.99 | 8.01 | -0.04 | -0.38 | 0.05 | 3.31 | 3.01 | 2.65 | 0.01 | -0.55 | -0.07 | 2.849 | 0.525 | 23.40 | 24.5 |
| 4.5 | 6.87 | 7.09 | 8.64 | -0.01 | -0.10 | 0.05 | 3.51 | 3.35 | 3.01 | -0.04 | -0.57 | 0.01 | 2.807 | 0.586 | 26.74 | 24.3 |
| 4.6 | 6.75 | 6.95 | 8.46 | 0.05 | 0.08 | -0.04 | 2.96 | 2.88 | 4.12 | -0.01 | -0.48 | 0.00 | 2.783 | 0.596 | 27.81 | 24.0 |
| 4.7 | 7.35 | 7.11 | 7.80 | 0.01 | 0.12 | 0.01 | 2.94 | 2.43 | 4.41 | 0.05 | -0.34 | -0.04 | 2.786 | 0.585 | 27.87 | 24.1 |
| 4.8 | 7.46 | 8.14 | 7.47 | -0.03 | 0.10 | 0.02 | 3.43 | 2.18 | 4.20 | 0.03 | -0.31 | -0.03 | 2.832 | 0.577 | 28.06 | 24.7 |
| 4.9 | 7.43 | 9.19 | 7.82 | -0.05 | 0.17 | 0.03 | 3.37 | 3.12 | 4.00 | 0.01 | -0.39 | 0.00 | 2.916 | 0.600 | 29.78 | 25.7 |
| 5.0 | 8.09 | 9.14 | 8.53 | -0.05 | 0.47 | 0.01 | 3.13 | 4.33 | 4.32 | -0.08 | -0.28 | 0.01 | 3.002 | 0.654 | 33.13 | 27.0 |
| 5.1 | 9.58 | 9.12 | 9.08 | 0.12 | 0.39 | 0.02 | 4.22 | 4.84 | 5.82 | -0.06 | 0.20 | 0.02 | 3.144 | 0.789 | 40.80 | 29.4 |
| 5.2 | 8.97 | 9.13 | 7.64 | 0.02 | -0.05 | -0.04 | 6.35 | 5.89 | 7.27 | 0.14 | 0.15 | 0.04 | 3.110 | 1.046 | 55.11 | 30.9 |
| 5.3 | 8.29 | 8.83 | 6.36 | -0.09 | 0.06 | -0.08 | 6.82 | 6.78 | 6.54 | -0.01 | -0.13 | -0.04 | 3.011 | 1.115 | 59.88 | 30.6 |
| 5.4 | 7.14 | 8.05 | 7.03 | 0.00 | 0.17 | 0.00 | 7.91 | 7.85 | 6.06 | -0.04 | 0.11 | -0.06 | 2.982 | 1.219 | 66.74 | 31.2 |
| 5.5 | 6.51 | 7.29 | 7.17 | 0.05 | -0.02 | -0.02 | 7.28 | 8.32 | 7.44 | -0.02 | 0.19 | -0.08 | 2.947 | 1.303 | 72.63 | 31.8 |
| 5.6 | 6.34 | 5.83 | 5.64 | 0.02 | -0.27 | 0.14 | 8.15 | 9.09 | 7.85 | 0.06 | 0.16 | -0.09 | 2.845 | 1.470 | 83.45 | 32.8 |
| 5.7 | 5.31 | 4.73 | 5.26 | 0.00 | -0.43 | 0.10 | 8.39 | 8.14 | 6.90 | 0.02 | -0.13 | 0.13 | 2.686 | 1.454 | 83.98 | 31.6 |
| 5.8 | 4.46 | 4.35 | 5.98 | -0.03 | -0.23 | -0.11 | 8.55 | 8.07 | 6.98 | 0.04 | -0.46 | 0.09 | 2.666 | 1.475 | 86.73 | 31.8 |
| 5.9 | 3.31 | 3.70 | 6.00 | -0.04 | -0.01 | -0.09 | 8.10 | 7.13 | 8.27 | 0.00 | -0.42 | -0.08 | 2.577 | 1.520 | 90.87 | 31.9 |
| 6.0 | 3.21 | 4.56 | 4.58 | -0.02 | 0.24 | 0.06 | 7.11 | 6.48 | 8.97 | -0.02 | -0.48 | -0.12 | 2.519 | 1.493 | 90.80 | 31.0 |
| 6.1 | 3.47 | 5.29 | 3.60 | -0.01 | 0.36 | 0.14 | 7.30 | 7.45 | 8.58 | 0.00 | -0.03 | 0.04 | 2.542 | 1.530 | 94.58 | 31.8 |
| 6.2 | 2.82 | 4.66 | 3.20 | 0.00 | -0.06 | -0.02 | 7.41 | 8.58 | 8.29 | -0.03 | 0.02 | 0.14 | 2.490 | 1.625 | 102.13 | 32.9 |
| 6.3 | 2.52 | 3.55 | 2.46 | 0.03 | -0.06 | -0.14 | 6.89 | 9.29 | 8.42 | 0.02 | -0.39 | -0.02 | 2.400 | 1.708 | 109.05 | 33.6 |
| 6.4 | 2.52 | 1.74 | 1.56 | -0.08 | 0.38 | 0.01 | 6.90 | 9.15 | 7.51 | 0.05 | -0.36 | -0.08 | 2.240 | 1.754 | 113.75 | 33.9 |
| 6.5 | 1.95 | 0.73 | 1.75 | -0.07 | 0.33 | -0.01 | 6.70 | 7.61 | 6.71 | -0.14 | 0.04 | -0.05 | 2.078 | 1.686 | 111.07 | 32.6 |
| 6.6 | 1.94 | 1.10 | 1.88 | 0.12 | 0.07 | 0.09 | 6.06 | 6.43 | 6.37 | -0.06 | -0.06 | -0.06 | 2.017 | 1.559 | 104.29 | 30.1 |
| 6.7 | 2.23 | 1.74 | 2.15 | 0.04 | 0.20 | 0.08 | 5.87 | 6.19 | 6.07 | 0.00 | -0.17 | 0.07 | 2.051 | 1.473 | 100.03 | 28.6 |
| 6.8 | 2.34 | 1.67 | 2.49 | 0.14 | 0.25 | -0.07 | 5.88 | 6.34 | 6.12 | 0.01 | -0.12 | 0.09 | 2.081 | 1.469 | 101.26 | 28.6 |
| 6.9 | 2.57 | 1.60 | 2.51 | 0.05 | 0.40 | -0.13 | 5.88 | 6.04 | 6.37 | 0.18 | -0.06 | -0.06 | 2.088 | 1.460 | 102.12 | 28.5 |
| 7.0 | 2.61 | 1.75 | 2.46 | -0.10 | 0.34 | -0.01 | 6.31 | 5.66 | 6.39 | 0.12 | 0.31 | -0.17 | 2.098 | 1.459 | 103.49 | 28.5 |
| 7.1 | 2.40 | 2.37 | 2.52 | -0.12 | -0.21 | 0.14 | 6.45 | 5.58 | 6.48 | 0.04 | 0.26 | -0.13 | 2.129 | 1.449 | 104.28 | 28.3 |
| 7.2 | 2.18 | 2.78 | 2.68 | -0.15 | -0.20 | 0.17 | 6.64 | 6.12 | 6.63 | -0.01 | -0.36 | 0.02 | 2.179 | 1.483 | 108.25 | 29.2 |
| 7.3 | 2.11 | 2.81 | 2.86 | -0.10 | 0.42 | 0.10 | 6.69 | 6.83 | 7.32 | -0.16 | -0.42 | 0.07 | 2.237 | 1.552 | 114.84 | 30.6 |
| 7.4 | 1.76 | 2.15 | 2.10 | 0.08 | 0.54 | 0.09 | 7.16 | 7.55 | 8.07 | -0.11 | 0.04 | 0.10 | 2.220 | 1.711 | 128.29 | 33.2 |
| 7.5 | 1.15 | 1.52 | 1.35 | 0.04 | 0.43 | 0.02 | 6.89 | 7.32 | 7.97 | 0.01 | 0.25 | 0.17 | 2.104 | 1.757 | 133.56 | 33.9 |
| 7.6 | 1.37 | 1.56 | 1.02 | 0.00 | 0.11 | -0.17 | 6.76 | 7.58 | 8.02 | -0.06 | 0.41 | 0.13 | 2.108 | 1.768 | 136.18 | 34.0 |
| 7.7 | 1.28 | 0.87 | 0.27 | 0.09 | -0.09 | -0.12 | 7.43 | 8.04 | 8.04 | -0.02 | 0.01 | -0.09 | 2.084 | 1.880 | 146.75 | 36.1 |
| 7.8 | 0.15 | 0.03 | -0.12 | 0.00 | 0.38 | 0.01 | 7.97 | 8.11 | 7.56 | 0.06 | -0.09 | -0.07 | 1.987 | 1.983 | 156.73 | 38.2 |
| 7.9 | -0.96 | -0.86 | -0.12 | -0.03 | 0.46 | 0.03 | 7.14 | 7.77 | 7.45 | -0.04 | 0.41 | -0.01 | 1.849 | 2.016 | 161.39 | 39.4 |
| 8.0 | -0.86 | -1.51 | -0.43 | 0.03 | 0.02 | 0.00 | 6.45 | 7.13 | 7.79 | -0.07 | 0.71 | 0.00 | 1.768 | 2.014 | 163.32 | 39.7 |
| 8.1 | -1.14 | -1.70 | -1.27 | 0.13 | -0.47 | 0.04 | 6.46 | 6.28 | 7.95 | -0.04 | 0.38 | -0.02 | 1.682 | 2.050 | 168.28 | 40.9 |
| 8.2 | -1.63 | -1.38 | -2.30 | 0.09 | -0.35 | 0.04 | 5.77 | 5.79 | 7.46 | 0.10 | -0.07 | 0.10 | 1.551 | 2.044 | 169.86 | 41.8 |
| 8.3 | -1.34 | -1.42 | -2.77 | 0.02 | -0.07 | -0.13 | 5.23 | 5.99 | 6.57 | 0.11 | -0.10 | 0.04 | 1.478 | 2.006 | 168.75 | 41.6 |
| 8.4 | -1.29 | -1.81 | -2.89 | -0.06 | -0.10 | -0.02 | 5.15 | 5.61 | 5.85 | 0.10 | 0.01 | -0.12 | 1.394 | 1.985 | 169.00 | 42.2 |
| 8.5 | -1.39 | -1.92 | -2.91 | -0.09 | -0.07 | 0.08 | 5.02 | 5.33 | 5.26 | 0.02 | -0.15 | 0.02 | 1.328 | 1.959 | 168.73 | 42.6 |
| 8.6 | -1.54 | -2.10 | -2.82 | -0.07 | 0.09 | -0.08 | 4.64 | 4.86 | 4.73 | 0.00 | -0.11 | 0.06 | 1.236 | 1.919 | 167.27 | 43.0 |
| 8.7 | -1.30 | -1.92 | -2.68 | -0.08 | 0.11 | -0.04 | 4.30 | 4.41 | 4.36 | -0.06 | -0.03 | -0.13 | 1.186 | 1.837 | 161.98 | 41.8 |
| 8.8 | -1.13 | -1.74 | -2.62 | 0.03 | 0.14 | 0.13 | 4.34 | 4.30 | 4.06 | -0.10 | 0.02 | -0.05 | 1.180 | 1.795 | 160.07 | 41.0 |
| 8.9 | -1.16 | -1.78 | -2.55 | 0.07 | 0.09 | 0.07 | 4.38 | 4.25 | 3.66 | 0.02 | 0.12 | 0.10 | 1.153 | 1.778 | 160.35 | 41.3 |
| 9.0 | -1.33 | -1.87 | -2.32 | 0.00 | 0.00 | -0.05 | 4.42 | 3.95 | 3.36 | 0.04 | 0.07 | 0.07 | 1.114 | 1.755 | 160.12 | 41.5 |
| 9.1 | -1.60 | -1.68 | -2.13 | -0.04 | 0.10 | -0.04 | 4.24 | 3.72 | 3.16 | 0.05 | 0.04 | -0.01 | 1.077 | 1.721 | 158.77 | 41.2 |
| 9.2 | -1.72 | -1.54 | -1.94 | -0.09 | 0.07 | -0.02 | 3.91 | 3.71 | 3.03 | -0.04 | 0.18 | 0.00 | 1.053 | 1.686 | 157.19 | 40.7 |
| 9.3 | -1.69 | -1.60 | -1.81 | 0.00 | -0.05 | -0.04 | 3.67 | 3.80 | 2.95 | -0.09 | 0.15 | -0.04 | 1.040 | 1.668 | 157.25 | 40.3 |
| 9.4 | -1.67 | -1.86 | -1.76 | 0.06 | -0.07 | 0.04 | 3.43 | 3.69 | 2.85 | -0.05 | 0.07 | -0.08 | 1.000 | 1.662 | 158.30 | 41.0 |
| 9.5 | -1.55 | -1.98 | -1.64 | 0.05 | -0.02 | 0.08 | 3.28 | 3.34 | 2.66 | 0.01 | 0.05 | 0.01 | 0.954 | 1.622 | 156.22 | 40.9 |
| 9.6 | -1.53 | -1.85 | -1.43 | 0.03 | -0.01 | 0.04 | 3.16 | 3.07 | 2.62 | 0.01 | 0.11 | 0.04 | 0.937 | 1.575 | 153.21 | 39.9 |
| 9.7 | -1.46 | -1.76 | -1.38 | 0.02 | -0.09 | 0.03 | 3.04 | 2.96 | 2.64 | 0.03 | 0.12 | 0.07 | 0.931 | 1.548 | 152.21 | 39.2 |
| 9.8 | -1.41 | -1.73 | -1.34 | 0.01 | -0.11 | -0.05 | 2.97 | 2.89 | 2.59 | 0.04 | 0.05 | 0.06 | 0.921 | 1.530 | 151.96 | 38.9 |
| 9.9 | -1.42 | -1.81 | -1.27 | -0.03 | -0.11 | -0.06 | 2.89 | 2.73 | 2.53 | 0.04 | 0.04 | 0.01 | 0.895 | 1.517 | 152.26 | 39.2 |
| 10.0 | -1.36 | -1.72 | -1.20 | -0.04 | -0.11 | -0.04 | 2.75 | 2.46 | 2.54 | 0.00 | -0.01 | -0.04 | 0.873 | 1.479 | 149.94 | 38.8 |
| 10.1 | -1.28 | -1.56 | -1.17 | -0.03 | -0.09 | 0.03 | 2.73 | 2.38 | 2.52 | -0.03 | -0.04 | -0.04 | 0.876 | 1.451 | 148.53 | 37.8 |
| 10.2 | -1.31 | -1.50 | -1.14 | 0.02 | -0.05 | 0.03 | 2.74 | 2.30 | 2.59 | -0.04 | -0.04 | 0.03 | 0.880 | 1.446 | 149.44 | 37.6 |
| 10.3 | -1.39 | -1.38 | -1.28 | 0.05 | -0.06 | -0.03 | 2.67 | 2.19 | 2.58 | 0.02 | -0.04 | 0.02 | 0.858 | 1.444 | 150.79 | 38.2 |
| 10.4 | -1.41 | -1.22 | -1.28 | 0.00 | -0.03 | -0.01 | 2.58 | 2.26 | 2.47 | 0.05 | -0.06 | -0.05 | 0.854 | 1.426 | 150.28 | 37.6 |
| 10.5 | -1.51 | -1.36 | -1.33 | -0.04 | 0.00 | 0.05 | 2.47 | 2.36 | 2.44 | 0.03 | -0.05 | -0.01 | 0.836 | 1.449 | 154.22 | 38.9 |
| 10.6 | -1.51 | -1.47 | -1.34 | -0.04 | 0.01 | 0.01 | 2.23 | 2.16 | 2.35 | -0.02 | -0.03 | 0.04 | 0.784 | 1.434 | 154.12 | 40.2 |
| 10.7 | -1.40 | -1.39 | -1.42 | -0.02 | -0.01 | -0.02 | 2.10 | 2.00 | 2.32 | -0.02 | -0.01 | 0.01 | 0.760 | 1.408 | 152.69 | 40.2 |
| 10.8 | -1.36 | -1.33 | -1.49 | 0.00 | -0.01 | 0.00 | 2.01 | 1.94 | 2.17 | -0.05 | -0.04 | -0.01 | 0.734 | 1.390 | 152.19 | 40.6 |
| 10.9 | -1.25 | -1.31 | -1.52 | 0.04 | 0.00 | 0.02 | 1.88 | 1.88 | 2.00 | -0.02 | -0.02 | 0.01 | 0.705 | 1.362 | 150.42 | 40.7 |
| 11.0 | -1.09 | -1.27 | -1.45 | 0.01 | -0.03 | -0.01 | 1.88 | 1.79 | 1.84 | 0.02 | -0.05 | 0.03 | 0.693 | 1.324 | 147.58 | 40.0 |
| 11.1 | -1.07 | -1.21 | -1.40 | 0.01 | 0.04 | -0.02 | 1.98 | 1.74 | 1.77 | -0.01 | -0.08 | 0.00 | 0.698 | 1.310 | 147.33 | 39.4 |
| 11.2 | -1.17 | -1.21 | -1.38 | 0.02 | 0.08 | 0.00 | 1.97 | 1.68 | 1.65 | 0.03 | -0.03 | 0.01 | 0.676 | 1.308 | 148.44 | 40.3 |
| 11.3 | -1.23 | -1.18 | -1.28 | -0.04 | 0.06 | -0.02 | 1.85 | 1.60 | 1.54 | 0.03 | 0.02 | 0.01 | 0.648 | 1.284 | 147.10 | 40.8 |
| 11.4 | -1.18 | -1.13 | -1.19 | -0.02 | 0.02 | -0.02 | 1.74 | 1.52 | 1.52 | -0.03 | 0.03 | 0.00 | 0.636 | 1.252 | 144.69 | 40.2 |
| 11.5 | -1.17 | -1.05 | -1.20 | 0.01 | 0.00 | -0.03 | 1.74 | 1.49 | 1.53 | 0.00 | 0.00 | -0.02 | 0.637 | 1.242 | 144.80 | 39.7 |
| 11.6 | -1.22 | -1.02 | -1.25 | -0.02 | 0.03 | 0.01 | 1.63 | 1.49 | 1.41 | 0.01 | -0.01 | -0.04 | 0.610 | 1.240 | 145.80 | 40.9 |
| 11.7 | -1.19 | -1.04 | -1.18 | -0.02 | 0.04 | 0.03 | 1.52 | 1.45 | 1.24 | -0.02 | 0.02 | -0.01 | 0.578 | 1.213 | 143.80 | 41.7 |
| 11.8 | -1.16 | -1.02 | -1.05 | 0.00 | 0.03 | 0.02 | 1.45 | 1.39 | 1.18 | -0.03 | 0.04 | 0.01 | 0.566 | 1.181 | 141.30 | 41.3 |
| 11.9 | -1.13 | -1.01 | -0.97 | 0.02 | -0.01 | 0.00 | 1.34 | 1.32 | 1.19 | -0.02 | 0.05 | 0.02 | 0.554 | 1.158 | 139.72 | 41.0 |
| 12.0 | -1.07 | -0.97 | -0.96 | 0.02 | -0.02 | -0.01 | 1.26 | 1.24 | 1.16 | 0.00 | 0.02 | 0.00 | 0.538 | 1.135 | 138.05 | 41.1 |
| 12.1 | -1.01 | -0.90 | -0.91 | 0.00 | 0.00 | 0.00 | 1.20 | 1.20 | 1.09 | 0.01 | 0.00 | 0.00 | 0.528 | 1.104 | 135.35 | 40.6 |
| 12.5 | -0.85 | -0.79 | -0.75 | 0.00 | 0.03 | -0.02 | 1.04 | 1.08 | 1.01 | -0.01 | -0.01 | 0.00 | 0.508 | 1.026 | 129.94 | 38.9 |
| 13.0 | -0.63 | -0.60 | -0.62 | 0.01 | -0.03 | 0.02 | 0.96 | 0.88 | 0.90 | 0.02 | 0.00 | 0.00 | 0.493 | 0.928 | 122.22 | 36.2 |
| 13.5 | -0.57 | -0.54 | -0.52 | 0.00 | -0.04 | -0.02 | 0.79 | 0.79 | 0.80 | 0.01 | -0.01 | 0.01 | 0.457 | 0.867 | 118.69 | 36.4 |
| 14.0 | -0.41 | -0.38 | -0.38 | 0.01 | -0.02 | 0.01 | 0.65 | 0.66 | 0.64 | -0.02 | -0.03 | -0.01 | 0.428 | 0.759 | 107.64 | 34.5 |
| 14.5 | -0.26 | -0.23 | -0.24 | 0.01 | 0.01 | 0.00 | 0.56 | 0.56 | 0.56 | 0.00 | 0.00 | -0.01 | 0.428 | 0.655 | 96.19 | 30.6 |
| 15.0 | -0.14 | -0.11 | -0.14 | 0.01 | 0.02 | 0.01 | 0.51 | 0.56 | 0.52 | -0.01 | 0.01 | 0.00 | 0.456 | 0.579 | 88.10 | 25.8 |
| 15.5 | -0.05 | -0.07 | -0.03 | -0.01 | -0.01 | 0.00 | 0.49 | 0.48 | 0.47 | 0.00 | 0.00 | 0.00 | 0.465 | 0.516 | 81.08 | 22.9 |
| 16.0 | 0.02 | 0.03 | 0.05 | 0.00 | 0.01 | 0.00 | 0.44 | 0.42 | 0.45 | 0.01 | 0.01 | 0.00 | 0.486 | 0.449 | 72.79 | 19.4 |
| 16.5 | 0.07 | 0.09 | 0.12 | 0.00 | -0.01 | 0.00 | 0.39 | 0.38 | 0.45 | 0.01 | 0.01 | 0.01 | 0.505 | 0.403 | 67.45 | 16.9 |
| 17.0 | 0.22 | 0.25 | 0.23 | 0.00 | 0.00 | 0.00 | 0.37 | 0.39 | 0.44 | 0.00 | 0.00 | -0.01 | 0.590 | 0.336 | 57.93 | 10.7 |
| 17.5 | 0.24 | 0.27 | 0.18 | 0.00 | -0.01 | 0.00 | 0.42 | 0.45 | 0.46 | 0.00 | -0.01 | 0.00 | 0.605 | 0.367 | 65.05 | 10.7 |
| 18.0 | 0.32 | 0.25 | 0.26 | 0.00 | 0.01 | 0.00 | 0.39 | 0.42 | 0.40 | 0.00 | -0.01 | 0.00 | 0.618 | 0.328 | 59.82 | 9.3 |
| 18.5 | 0.28 | 0.27 | 0.26 | 0.00 | 0.00 | 0.00 | 0.51 | 0.43 | 0.45 | 0.00 | 0.01 | 0.01 | 0.637 | 0.365 | 68.53 | 9.4 |
| 19.0 | 0.27 | 0.26 | 0.27 | 0.00 | 0.00 | 0.00 | 0.41 | 0.43 | 0.40 | 0.00 | 0.01 | 0.00 | 0.616 | 0.337 | 64.97 | 9.6 |
| 19.5 | 0.24 | 0.27 | 0.26 | -0.01 | -0.01 | 0.00 | 0.36 | 0.39 | 0.39 | 0.00 | 0.00 | 0.00 | 0.598 | 0.317 | 62.58 | 9.9 |
| 20.0 | 0.31 | 0.31 | 0.27 | 0.00 | 0.01 | 0.00 | 0.32 | 0.34 | 0.34 | 0.00 | -0.01 | 0.00 | 0.608 | 0.273 | 55.32 | 8.6 |
| 20.5 | 0.31 | 0.30 | 0.30 | 0.00 | 0.00 | 0.00 | 0.32 | 0.31 | 0.29 | 0.00 | 0.01 | 0.00 | 0.608 | 0.254 | 52.82 | 8.2 |
| 21.0 | 0.33 | 0.31 | 0.30 | 0.00 | 0.00 | 0.00 | 0.27 | 0.28 | 0.27 | 0.00 | 0.00 | 0.00 | 0.605 | 0.224 | 47.78 | 7.9 |
| 21.5 | 0.37 | 0.33 | 0.33 | 0.00 | 0.00 | 0.01 | 0.25 | 0.24 | 0.22 | 0.00 | 0.00 | 0.00 | 0.616 | 0.195 | 42.39 | 7.0 |
| 22.0 | 0.36 | 0.36 | 0.36 | 0.00 | 0.00 | 0.00 | 0.22 | 0.21 | 0.21 | 0.00 | 0.00 | 0.00 | 0.625 | 0.169 | 37.65 | 6.3 |
| 22.5 | 0.37 | 0.38 | 0.38 | 0.00 | 0.00 | 0.00 | 0.18 | 0.17 | 0.17 | 0.00 | 0.00 | 0.00 | 0.631 | 0.138 | 31.47 | 5.8 |
| 23.0 | 0.40 | 0.40 | 0.40 | 0.00 | 0.00 | 0.00 | 0.16 | 0.15 | 0.15 | 0.00 | 0.00 | 0.00 | 0.644 | 0.120 | 27.98 | 5.2 |

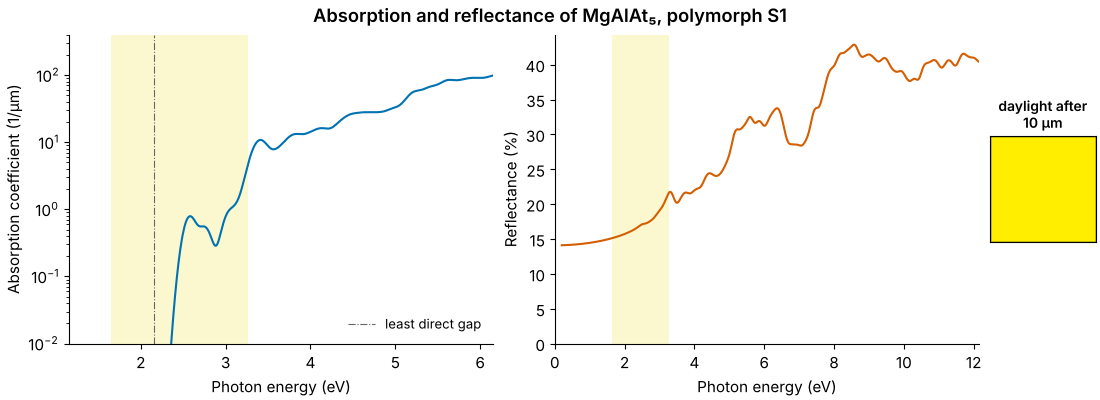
The absorption coefficient of the mean permittivity (left), and the reflectance face on as a mean over polarisations, smoothed by 0.05 eV (middle), moved up by 0.34 eV to HSE06's gap. Yellow marks the visible range. The square is the colour of daylight after 10 µm of the crystal, with no loss to reflection.

Daylight that has passed 10 µm of the crystal has the CIELAB coordinates L* 94, a* -8, b* 128, which is yellow. With no shift it has L* 50, a* 79, b* 73, which is red. Daylight and the eye are the CIE's standards, D65 and the observer of 1931.

These are the most prominent peaks of the mean ε₂ between bands below 12 eV, after smoothing by 0.1 eV. The shares are those of the transitions within 0.25 eV of each, by the shells on which they start and end.

| Energy (eV) | ε₂ | Largest shares |
| --- | --- | --- |
| 6.26 | 8.03 | At p → At p 33%, At p → At d 20% and At p → Al p 14% |
| 7.74 | 7.73 | At p → At d 33%, At p → At p 30% and At p → Al p 10% |

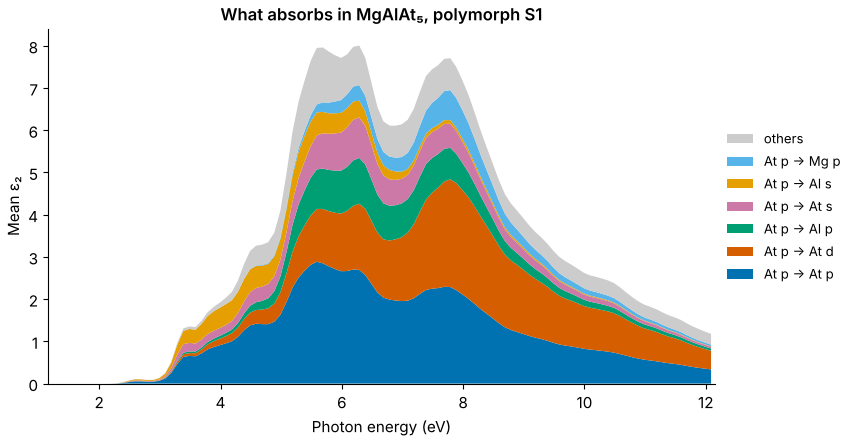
The mean ε₂, moved up by 0.34 eV to HSE06's gap, smoothed by 0.1 eV and split by the shells on which its transitions start and end. The shares are those at the coarser mesh's points, by the states' weights in the atoms' spheres.

#### Energy loss and films

A fast electron loses energy in proportion to −Im(1/ε), which peaks at a plasmon, where ε₁ passes through zero. A peak at which ε₁ stays far from zero comes from transitions between bands, and the main plasmon can lie above the range shown. Local fields, which are left out, move such peaks, and transitions above 30 eV count here only by their static part.

A free-standing film of thickness d passes the share |(1 − r²) e^(iδ) / (1 − r² e^(2iδ))|² of the light, with r = (√ε − 1)/(√ε + 1) and δ = 2π √ε d/λ. The table gives it in %, for the mean permittivity.

| Wavelength (nm) | 50 nm | 200 nm | 1000 nm |
| --- | --- | --- | --- |
| 193 | 0.2 | 0.0 | 0.0 |
| 248 | 10.6 | 0.1 | 0.0 |
| 355 | 41.0 | 11.4 | 0.0 |
| 405 | 48.6 | 39.8 | 22.6 |
| 486 | 48.6 | 81.6 | 38.7 |
| 589 | 55.3 | 54.2 | 93.0 |
| 656 | 59.1 | 55.9 | 99.9 |
| 1064 | 76.9 | 84.4 | 78.1 |
| 1550 | 87.2 | 57.5 | 87.7 |
| 2500 | 94.5 | 61.8 | 74.3 |

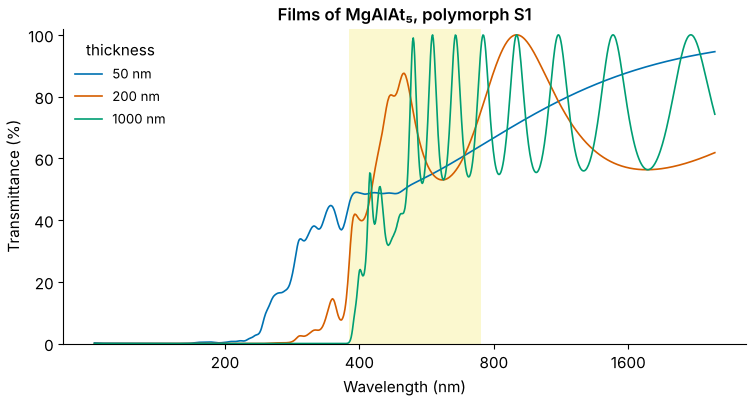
The transmittance of free-standing films of fine grains, with their interference fringes, moved up by 0.34 eV to HSE06's gap. Yellow marks the visible range.

#### Refractive index

Under the gap the principal indices are the roots of the tensor's eigenvalues, and the birefringence is the greatest less the least. The lattice's part, which lowers the index in the infrared, is left out.

| Wavelength (nm) | Least | Middle | Greatest | Mean | Birefringence |
| --- | --- | --- | --- | --- | --- |
| 656 | 2.290 | 2.298 | 2.309 | 2.299 | 0.020 |
| 1064 | 2.227 | 2.232 | 2.247 | 2.235 | 0.019 |
| 1550 | 2.210 | 2.213 | 2.229 | 2.217 | 0.019 |
| 2500 | 2.200 | 2.203 | 2.219 | 2.207 | 0.019 |
| 5000 | 2.196 | 2.199 | 2.215 | 2.203 | 0.019 |

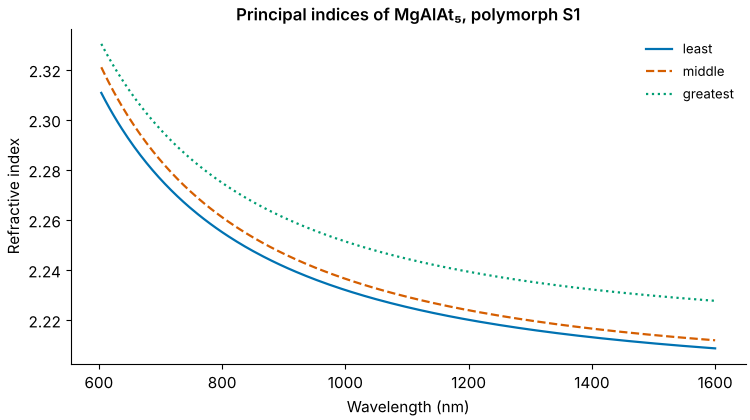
The three principal refractive indices where the crystal doesn't absorb by direct transitions, moved up by 0.34 eV to HSE06's gap. The lattice's part is left out.

Up to 1.61 eV the mean permittivity fits Sellmeier's form n² = 2.4675 + 2.3799 λ²/(λ² − 0.06668), with λ in µm, and misses by 4.5e-05 as a root mean square. From it come the group index, n − λ dn/dλ, and the dispersion of the group velocity, λ³/(2πc²) d²n/dλ². The lattice's part, which turns the dispersion negative in the infrared, is left out.

| Wavelength (nm) | Index | Group index | Dispersion (fs²/mm) |
| --- | --- | --- | --- |
| 1064 | 2.235 | 2.306 | 429 |
| 1550 | 2.217 | 2.249 | 268 |
| 2500 | 2.208 | 2.219 | 158 |

#### Excitons

The band structure's run gave the edges' curvatures along x, y and z, as inverse masses in units of the free electron's: 2.982, 0.525, 0.010 for holes and 4.882, 4.787, 3.570 for electrons. Their means are 1.172 and 4.413, so the reduced mass is μ = 1/(1.172 + 4.413) = 0.179. With the electronic permittivity ε = 4.85, the hydrogen model binds an exciton by 13.606 eV × μ/ε² = 104 meV, at a radius of 0.529 Å × ε/μ = 14.3 Å. The model leaves out the masses' anisotropy, and the lattice's own screening, which would lower the binding. kT at 300 K is 25.9 meV.

#### As a solar absorber

A film of thickness d with a mirror behind it absorbs the share 1 − exp(−2αd) of each energy in the standard spectrum AM1.5G (ASTM G173, 1000 W/m²), which gives its short-circuit current J. Its dark current is taken as the emission of a perfect absorber with its gap of 2.1529 eV, without spin–orbit coupling, at 300 K: J₀ = 2πq (kT)³ (x² + 2x + 2) exp(−x)/(h³c²) = 1.32e-30 mA/cm², with q the electron's charge and x the gap over kT. So a weak edge lowers the current, and isn't allowed to raise the open-circuit voltage, V = kT ln(J/J₀ + 1)/q. The efficiency is the greatest power on the diode's curve, J × V × the fill factor, over the sunlight's. All the sunlight above the gap would give 11.5 mA/cm² and 19.6%, which is Shockley and Queisser's limit. Defects, reflection and transport are left out.

| Thickness (nm) | J (mA/cm²) | Share of the light above the gap (%) | V (V) | Fill factor | Efficiency (%) |
| --- | --- | --- | --- | --- | --- |
| 50 | 0.95 | 8 | 1.777 | 0.925 | 1.6 |
| 100 | 1.52 | 13 | 1.789 | 0.925 | 2.5 |
| 200 | 2.28 | 20 | 1.800 | 0.926 | 3.8 |
| 500 | 3.71 | 32 | 1.812 | 0.926 | 6.2 |
| 1000 | 5.11 | 45 | 1.821 | 0.926 | 8.6 |
| 2000 | 6.39 | 56 | 1.827 | 0.926 | 10.8 |
| 5000 | 7.32 | 64 | 1.830 | 0.927 | 12.4 |

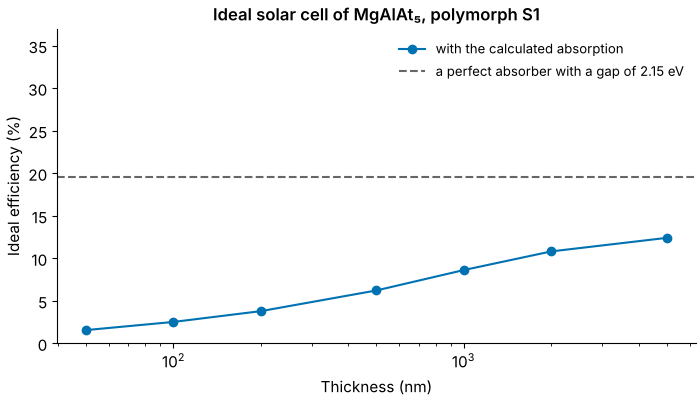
An ideal solar cell's efficiency against the film's thickness, with two passes of the light and a perfect absorber's dark current.

#### Error bars

Each value was found again from the coarser mesh's spectrum, and with the gap raised by its own error bar. Its error bar is the root of the sum of the two changes' squares. That covers the sampling of the Brillouin zone alone. The last column has each value with r²SCAN+rVV10's own gap, and so shows how much it hangs on the functional. Neither covers excitons, local fields or the lattice's motion.

|  | Finer mesh | Coarser mesh | Gap raised by its error bar | ± | With no shift |
| --- | --- | --- | --- | --- | --- |
| Mean electronic permittivity after the shift | 4.847 | 4.839 | 4.831 | 0.019 | 5.060 |
| Least principal permittivity | 4.816 | 4.790 | 4.800 | 0.031 | 5.026 |
| Greatest principal permittivity | 4.899 | 4.931 | 4.882 | 0.037 | 5.114 |
| Mean index at 1064 nm | 2.2352 | 2.2331 | 2.2309 | 0.0048 | 2.2904 |
| Birefringence at 1064 nm without local fields | 0.0193 | 0.0342 | 0.0193 | 0.0149 | 0.0202 |
| Energy at which absorption first reaches 1 per µm (eV) | 3.050 | 2.650 | 3.076 | 0.401 | 2.761 |
| Absorption 0.5 eV above the least direct gap (1/µm) | 0.62 | 1.03 | 0.63 | 0.40 | 0.54 |
| Absorption 1 eV above the least direct gap (1/µm) | 1.48 | 1.64 | 1.49 | 0.16 | 1.30 |
| Ideal solar efficiency of a 500 nm film (%) | 6.22 | 5.50 | 5.99 | 0.76 | 9.16 |
| Ideal solar efficiency of a 2 µm film (%) | 10.81 | 8.81 | 10.43 | 2.04 | 15.34 |
| Solar limit of a perfect absorber with the same gap (%) | 19.57 | 19.57 | 18.97 | 0.59 | 26.85 |
| Reflectance at 589 nm (%) | 15.93 | 15.89 | 15.84 | 0.10 | 17.28 |

The error bar of HSE06's gaps is the 0.0284 eV between its two meshes, and covers the mesh alone.

#### Limits

The shift rests on HSE06. Another hybrid can give another gap, which the error bars don't cover.

Local fields differ between the axes, so they can change the birefringence by far more than its error bar here. A self-consistent response to a field includes them, and this spectrum doesn't.

Gaussians at a few k-points give the absorption just above the edge as separate bumps, and what they spill under the least direct gap is cut from ε₂ but kept in ε₁. So the onset and any thin film's efficiency are rough.

```

mean index at 1064 nm: 2.249, not 2.235 (0.6% more)
local fields are still left out, and the other values, tables and pictures keep the first bands
wall time: 1409 s on 16 CPU cores (AMD EPYC)
```

Further known sources of error: the limited number of empty bands.

## Carrier masses of MgAlAt5 (S1)

The bands are VASP's, in r²SCAN, with a Hubbard U where the polymorph has one.

The values are those of state S1, which stands for the polymorph.

### The bands

The cell, in Å, is the one relaxed in r²SCAN+rVV10, with 28 atoms. Tensors below are in its Cartesian frame, directions in square brackets are the nearest short multiples of its vectors, within 8°, and k-points are fractions of its reciprocal vectors.

```
    7.3965    -0.0008     0.0103
   -0.0003     8.7151     0.0007
    1.3440     2.2029    17.9087
```

The density was found in r²SCAN without spin–orbit coupling, in VASP, with plane waves to 500 eV on a 4×3×2 mesh. rVV10, which serves the forces, is left out.

VASP printed these iterations, with the energy, its change and the residuals:

```
       N       E                     dE             d eps       ncg     rms          rms(c)
DAV:   1    -0.125937415050E+04   -0.12594E+04   -0.62574E+00  7984   0.113E+01    0.281E+00
DAV:   2    -0.125927627893E+04    0.97872E-01   -0.71270E-01 10400   0.446E+00    0.203E+00
DAV:   3    -0.125927028086E+04    0.59981E-02   -0.35163E-01  9536   0.212E+00    0.711E-01
DAV:   4    -0.125926679729E+04    0.34836E-02   -0.69077E-02  9424   0.153E+00    0.725E-01
DAV:   5    -0.125926808956E+04   -0.12923E-02   -0.11475E-02  9512   0.683E-01    0.468E-01
DAV:   6    -0.125926792565E+04    0.16391E-03   -0.35272E-03  9392   0.340E-01    0.307E-01
DAV:   7    -0.125926795402E+04   -0.28364E-04   -0.79733E-04  6784   0.236E-01    0.274E-01
DAV:   8    -0.125926783815E+04    0.11587E-03   -0.31141E-04  5440   0.172E-01    0.148E-01
DAV:   9    -0.125926784357E+04   -0.54204E-05   -0.88836E-05  3680   0.878E-02    0.139E-01
DAV:  10    -0.125926784653E+04   -0.29635E-05   -0.61677E-05  3584   0.849E-02    0.898E-02
DAV:  11    -0.125926785259E+04   -0.60638E-05   -0.47608E-05  3560   0.607E-02    0.422E-02
DAV:  12    -0.125926785412E+04   -0.15285E-05   -0.32166E-05  3536   0.614E-02
   1 F= -.12592679E+04 E0= -.12592679E+04  d E =-.947615E-12
```

Transport needs the bands' slopes within a few kT of each edge, which a uniform mesh smooths over where a valley is narrow. So the levels were found on a 6×6×4 mesh, and its spacing was then halved, up to three times, wherever a band bends sharply near an edge. That gave 102 distinct k-points, 76 of them on the uniform mesh. 13 valence and 7 conduction bands come within 1.2 eV of the edges, and BoltzTraP2 fitted each by a Fourier series that reaches 132 Å in real space. The density, the levels and the fit took 6019 s on 16 CPUs (AMD EPYC).

These are the levels in eV that VASP returned at those k-points, beginning with the nearest to either edge. V1 is the highest valence level and C1 the lowest conduction level.

| k | V3 | V2 | V1 | C1 | C2 | C3 |
| --- | --- | --- | --- | --- | --- | --- |
| (0, 0, 0) | 0.6101 | 1.0925 | 1.1677 | 3.0291 | 3.5111 | 3.7166 |
| (0, 0, 0.125) | 0.6104 | 1.0925 | 1.1677 | 3.0543 | 3.5010 | 3.7128 |
| (0, 0, 0.25) | 0.6108 | 1.0925 | 1.1676 | 3.1213 | 3.4699 | 3.6982 |
| (0, 0, 0.375) | 0.6109 | 1.0924 | 1.1675 | 3.2077 | 3.4192 | 3.6822 |
| (0, 0, 0.5) | 0.6109 | 1.0924 | 1.1674 | 3.2632 | 3.3783 | 3.6757 |
| (0, 0.083, 0) | 0.5883 | 1.0545 | 1.1606 | 3.0926 | 3.5432 | 3.7575 |
| (0, 0.083, 0.125) | 0.5879 | 1.0549 | 1.1606 | 3.1078 | 3.5392 | 3.7543 |
| (0, 0.083, −0.125) | 0.5908 | 1.0552 | 1.1605 | 3.1238 | 3.5288 | 3.7537 |
| (0, 0.083, 0.25) | 0.5892 | 1.0560 | 1.1604 | 3.1640 | 3.5153 | 3.7425 |
| (0, 0.083, −0.25) | 0.5930 | 1.0564 | 1.1604 | 3.1912 | 3.4962 | 3.7384 |
| (0, 0.083, 0.375) | 0.5910 | 1.0571 | 1.1603 | 3.2424 | 3.4715 | 3.7265 |
| (0, 0.083, 0.5) | 0.5926 | 1.0576 | 1.1602 | 3.3042 | 3.4264 | 3.7181 |
| (0, 0.083, −0.375) | 0.5936 | 1.0573 | 1.1602 | 3.2708 | 3.4489 | 3.7229 |
| (0, 0.167, 0) | 0.5675 | 0.9514 | 1.1386 | 3.2561 | 3.6261 | 3.8635 |
| (0, 0.167, 0.25) | 0.5582 | 0.9551 | 1.1383 | 3.3013 | 3.6134 | 3.8486 |
| (0, 0.167, −0.25) | 0.5804 | 0.9576 | 1.1380 | 3.3447 | 3.5834 | 3.8423 |
| (0, 0.167, 0.5) | 0.5705 | 0.9606 | 1.1377 | 3.4137 | 3.5473 | 3.8241 |
| (0.083, −0.083, 0.5) | 0.5908 | 1.0311 | 1.1294 | 3.3608 | 3.4732 | 3.7460 |
| (0.083, 0.083, −0.375) | 0.5916 | 1.0315 | 1.1292 | 3.3347 | 3.4926 | 3.7598 |
| (0.083, −0.083, −0.25) | 0.5890 | 1.0296 | 1.1290 | 3.2402 | 3.5493 | 3.7869 |
| (0.083, 0.083, 0.375) | 0.5903 | 1.0294 | 1.1287 | 3.3011 | 3.5159 | 3.7289 |
| (0.083, −0.083, 0.25) | 0.5923 | 1.0274 | 1.1287 | 3.2549 | 3.5358 | 3.7296 |
| (0.083, 0.083, −0.125) | 0.5894 | 1.0283 | 1.1283 | 3.2045 | 3.5580 | 3.7793 |
| (0.083, −0.083, 0) | 0.5904 | 1.0253 | 1.1283 | 3.1712 | 3.5754 | 3.7459 |
| (0.083, 0.083, 0.125) | 0.5887 | 1.0257 | 1.1277 | 3.1844 | 3.5679 | 3.7369 |
| (0.083, 0, 0.5) | 0.6100 | 1.0835 | 1.1174 | 3.3213 | 3.4341 | 3.7023 |
| (0.083, 0, −0.375) | 0.6097 | 1.0835 | 1.1173 | 3.2824 | 3.4625 | 3.7226 |
| (0.083, 0, 0.375) | 0.6106 | 1.0836 | 1.1165 | 3.2664 | 3.4716 | 3.6918 |
| (0.083, 0, −0.25) | 0.6098 | 1.0835 | 1.1160 | 3.2062 | 3.5065 | 3.7478 |
| (0.083, 0, 0.25) | 0.6114 | 1.0836 | 1.1148 | 3.1903 | 3.5128 | 3.6900 |
| (0.083, 0, −0.125) | 0.6103 | 1.0835 | 1.1142 | 3.1435 | 3.5343 | 3.7332 |
| (0.083, 0, 0.125) | 0.6116 | 1.0836 | 1.1133 | 3.1338 | 3.5371 | 3.6954 |
| (0.083, 0, 0) | 0.6112 | 1.0835 | 1.1130 | 3.1163 | 3.5441 | 3.7097 |
| (0.167, −0.167, 0.25) | 0.6109 | 0.8107 | 1.0781 | 3.5196 | 3.6641 | 3.8352 |
| (0.167, −0.167, 0) | 0.6143 | 0.8030 | 1.0777 | 3.4639 | 3.6905 | 3.8364 |
| (0.167, 0.167, 0.25) | 0.5995 | 0.8065 | 1.0775 | 3.4991 | 3.6700 | 3.8272 |
| (0.167, 0.167, 0.5) | 0.6118 | 0.8203 | 1.0775 | 3.5583 | 3.6564 | 3.8528 |
| (0.167, −0.167, 0.5) | 0.5997 | 0.8224 | 1.0775 | 3.5629 | 3.6414 | 3.8811 |
| (0.167, −0.167, −0.25) | 0.6028 | 0.8166 | 1.0770 | 3.4934 | 3.6809 | 3.8735 |
| (0.167, 0.167, 0) | 0.6019 | 0.8065 | 1.0769 | 3.4713 | 3.6739 | 3.8540 |
| (0.167, 0.167, −0.25) | 0.6140 | 0.8211 | 1.0768 | 3.5225 | 3.6675 | 3.8934 |
| (0.167, 0, 0.25) | 0.6216 | 0.9747 | 1.0574 | 3.3617 | 3.5937 | 3.7001 |
| (0.167, 0, 0.5) | 0.6206 | 0.9802 | 1.0574 | 3.4560 | 3.5499 | 3.7440 |
| (0.167, 0, 0) | 0.6225 | 0.9668 | 1.0573 | 3.3211 | 3.6081 | 3.7159 |
| (0.167, 0, −0.25) | 0.6213 | 0.9734 | 1.0573 | 3.3942 | 3.5844 | 3.7722 |
| (0, 0.333, 0) | 0.6372 | 0.7182 | 1.0473 | 3.6498 | 3.8125 | 4.1078 |
| (0, 0.333, 0.25) | 0.6404 | 0.7029 | 1.0463 | 3.6565 | 3.8143 | 4.0935 |
| (0, 0.333, −0.25) | 0.6529 | 0.7220 | 1.0444 | 3.6860 | 3.7993 | 4.0707 |
| (0, 0.333, 0.5) | 0.6554 | 0.7070 | 1.0435 | 3.6933 | 3.8006 | 4.0614 |
| (0.167, −0.333, 0.25) | 0.5114 | 0.7751 | 1.0395 | 3.7278 | 3.7756 | 4.0640 |
| (0.167, −0.333, 0.5) | 0.5398 | 0.7686 | 1.0394 | 3.7132 | 3.7753 | 4.0773 |
| (0.167, −0.333, 0) | 0.4877 | 0.7779 | 1.0392 | 3.7015 | 3.7840 | 4.0607 |
| (0.167, −0.333, −0.25) | 0.5259 | 0.7713 | 1.0392 | 3.6888 | 3.7815 | 4.0692 |
| (0.167, 0.333, 0.5) | 0.5233 | 0.7745 | 1.0391 | 3.7227 | 3.7815 | 4.0571 |
| (0.167, 0.333, −0.25) | 0.5423 | 0.7788 | 1.0390 | 3.6979 | 3.7927 | 4.0761 |
| (0.167, 0.333, 0) | 0.5128 | 0.7733 | 1.0387 | 3.6936 | 3.7831 | 4.0789 |
| (0.167, 0.333, 0.25) | 0.4892 | 0.7689 | 1.0387 | 3.7217 | 3.7685 | 4.0548 |
| (0.333, 0, −0.25) | 0.6449 | 0.7267 | 0.9618 | 3.5854 | 3.6592 | 3.6791 |
| (0.333, 0, 0.5) | 0.6463 | 0.7290 | 0.9617 | 3.5935 | 3.6486 | 3.6686 |
| (0.333, 0, 0) | 0.6441 | 0.7275 | 0.9615 | 3.5753 | 3.6703 | 3.6767 |
| (0.333, 0, 0.25) | 0.6454 | 0.7298 | 0.9614 | 3.5794 | 3.6558 | 3.6822 |
| (0.167, 0.5, −0.25) | 0.3996 | 0.9308 | 0.9340 | 3.7787 | 3.7970 | 4.1640 |
| (0.167, 0.5, 0) | 0.3859 | 0.9318 | 0.9337 | 3.7835 | 3.8076 | 4.1671 |
| (0.167, 0.5, 0.25) | 0.3626 | 0.9306 | 0.9326 | 3.7886 | 3.8093 | 4.1618 |
| (0.167, 0.5, 0.5) | 0.3896 | 0.9298 | 0.9326 | 3.7815 | 3.8011 | 4.1604 |
| (0.333, −0.167, 0) | 0.6338 | 0.7221 | 0.9312 | 3.6408 | 3.7235 | 3.8013 |
| (0.333, 0.167, 0.25) | 0.6335 | 0.7215 | 0.9307 | 3.6101 | 3.7222 | 3.7814 |
| (0.333, 0.167, 0) | 0.6374 | 0.7218 | 0.9304 | 3.6243 | 3.7190 | 3.7702 |
| (0.333, −0.167, 0.25) | 0.6338 | 0.7220 | 0.9300 | 3.6548 | 3.6974 | 3.7930 |
| (0.333, −0.167, −0.25) | 0.6389 | 0.7215 | 0.9280 | 3.6105 | 3.7396 | 3.7748 |
| (0.333, 0.167, 0.5) | 0.6375 | 0.7226 | 0.9275 | 3.6393 | 3.7229 | 3.7985 |
| (0.333, 0.167, −0.25) | 0.6412 | 0.7229 | 0.9273 | 3.6583 | 3.7146 | 3.7862 |
| (0.333, −0.167, 0.5) | 0.6390 | 0.7215 | 0.9268 | 3.6147 | 3.7231 | 3.7695 |
| (0, 0.5, 0) | 0.3703 | 0.8954 | 0.8998 | 3.8469 | 3.8560 | 4.2056 |
| (0.333, −0.333, 0) | 0.4698 | 0.8088 | 0.8988 | 3.7489 | 3.8042 | 3.9987 |
| (0.333, 0.333, 0.25) | 0.4636 | 0.8106 | 0.8981 | 3.7101 | 3.8254 | 3.9698 |
| (0, 0.5, 0.25) | 0.3840 | 0.8891 | 0.8979 | 3.8470 | 3.8559 | 4.1993 |
| (0.333, 0.333, 0) | 0.4814 | 0.8108 | 0.8975 | 3.7353 | 3.8082 | 3.9834 |
| (0.333, −0.333, −0.25) | 0.4811 | 0.8093 | 0.8962 | 3.7120 | 3.8198 | 3.9735 |
| (0.333, −0.333, 0.25) | 0.4638 | 0.8099 | 0.8959 | 3.7484 | 3.8069 | 3.9898 |
| (0.333, 0.333, 0.5) | 0.4636 | 0.8097 | 0.8942 | 3.7253 | 3.8217 | 3.9805 |
| (0.333, 0.333, −0.25) | 0.4818 | 0.8099 | 0.8935 | 3.7578 | 3.7972 | 3.9959 |
| (0.333, −0.333, 0.5) | 0.4748 | 0.8104 | 0.8933 | 3.7120 | 3.8223 | 3.9699 |
| (0, 0.5, 0.5) | 0.3883 | 0.8878 | 0.8910 | 3.8471 | 3.8556 | 4.1952 |
| (0.333, 0.5, 0) | 0.3928 | 0.8657 | 0.8695 | 3.8086 | 3.8307 | 4.0823 |
| (0.333, 0.5, 0.25) | 0.3887 | 0.8660 | 0.8690 | 3.8078 | 3.8312 | 4.0872 |
| (0.333, 0.5, −0.25) | 0.3917 | 0.8650 | 0.8683 | 3.7982 | 3.8229 | 4.0816 |
| (0.333, 0.5, 0.5) | 0.3776 | 0.8654 | 0.8677 | 3.7993 | 3.8213 | 4.0847 |
| (0.5, 0, 0) | 0.6875 | 0.8339 | 0.8372 | 3.5094 | 3.5321 | 3.6856 |
| (0.5, 0, 0.25) | 0.6870 | 0.8336 | 0.8372 | 3.5141 | 3.5306 | 3.6677 |
| (0.5, 0, 0.5) | 0.6870 | 0.8334 | 0.8370 | 3.5116 | 3.5293 | 3.6679 |
| (0.5, 0.167, 0) | 0.6735 | 0.7694 | 0.7727 | 3.6095 | 3.6395 | 3.7670 |
| (0.5, 0.167, 0.25) | 0.6736 | 0.7661 | 0.7722 | 3.5950 | 3.6027 | 3.7761 |
| (0.5, 0.167, −0.25) | 0.6747 | 0.7655 | 0.7716 | 3.6351 | 3.6443 | 3.7597 |
| (0.5, 0.167, 0.5) | 0.6751 | 0.7649 | 0.7682 | 3.6001 | 3.6237 | 3.7615 |
| (0.5, 0.333, 0) | 0.6475 | 0.6718 | 0.6742 | 3.8265 | 3.8478 | 3.9274 |
| (0.5, 0.333, 0.25) | 0.6402 | 0.6645 | 0.6739 | 3.8007 | 3.8095 | 3.9469 |
| (0.5, 0.333, −0.25) | 0.6460 | 0.6634 | 0.6677 | 3.8342 | 3.8477 | 3.9314 |
| (0.5, 0.333, 0.5) | 0.6426 | 0.6583 | 0.6639 | 3.7994 | 3.8192 | 3.9508 |
| (0.5, 0.5, 0) | 0.6309 | 0.6386 | 0.6444 | 3.9519 | 3.9609 | 3.9839 |
| (0.5, 0.5, 0.25) | 0.6205 | 0.6349 | 0.6407 | 3.9450 | 3.9552 | 3.9979 |
| (0.5, 0.5, 0.5) | 0.6183 | 0.6280 | 0.6320 | 3.9363 | 3.9577 | 3.9957 |

BoltzTraP2 returned 1.1677 eV for the valence band's top and 3.0291 eV for the conduction band's bottom. Their difference is a gap of 1.861 eV, against 1.815 eV in the run that relaxed the cell, which had rVV10 and other settings. A semilocal gap is too narrow, and a hybrid functional widens it by mixing in exact exchange. In separate runs in our DFT code, the dielectric-dependent hybrid of r²SCAN made this state's gap 1.108 eV wider than r²SCAN did, so for transport the two sides were moved that much further apart. That matters only for carriers that heat excites across it, and leaves the masses as they are.

A series can swing between its points, so 20 further k-points beside the edges were calculated and kept out of the fit:

| k | V1 calculated | V1 fitted | C1 calculated | C1 fitted |
| --- | --- | --- | --- | --- |
| (0.005, −0.012, −0.011) | 1.1674 | 1.1673 | 3.0309 | 3.0309 |
| (−0.026, −0.009, 0.028) | 1.1622 | 1.1603 | 3.0409 | 3.0407 |
| (−0.016, 0.032, −0.071) | 1.1646 | 1.1640 | 3.0516 | 3.0516 |
| (−0.068, 0.059, 0.057) | 1.1367 | 1.1347 | 3.1211 | 3.1207 |
| (0.005, −0.012, 0.239) | 1.1672 | 1.1672 | 3.1174 | 3.1176 |
| (−0.026, −0.009, 0.278) | 1.1626 | 1.1609 | 3.1527 | 3.1523 |
| (−0.016, 0.032, 0.179) | 1.1649 | 1.1642 | 3.0881 | 3.0880 |
| (−0.068, 0.059, 0.307) | 1.1378 | 1.1362 | 3.2296 | 3.2302 |
| (0.005, −0.012, 0.489) | 1.1671 | 1.1670 | 3.2640 | 3.2639 |
| (−0.026, −0.009, −0.472) | 1.1623 | 1.1608 | 3.2642 | 3.2638 |
| (−0.016, 0.032, 0.429) | 1.1647 | 1.1641 | 3.2471 | 3.2486 |
| (−0.068, 0.059, −0.443) | 1.1378 | 1.1363 | 3.3150 | 3.3147 |
| (0.005, 0.155, −0.011) | 1.1426 | 1.1422 | 3.2305 | 3.2306 |
| (−0.026, 0.158, 0.028) | 1.1401 | 1.1405 | 3.2403 | 3.2400 |
| (−0.016, 0.199, −0.071) | 1.1256 | 1.1286 | 3.3487 | 3.3484 |
| (−0.068, 0.226, 0.057) | 1.1094 | 1.1144 | 3.4259 | 3.4286 |
| (0.005, 0.155, 0.239) | 1.1423 | 1.1419 | 3.2735 | 3.2731 |
| (−0.026, 0.158, 0.278) | 1.1399 | 1.1401 | 3.3018 | 3.3042 |
| (−0.016, 0.199, 0.179) | 1.1257 | 1.1286 | 3.3473 | 3.3473 |
| (−0.068, 0.226, 0.307) | 1.1094 | 1.1137 | 3.4672 | 3.4780 |

Over all the bands, weighted by how near each level is to its edge, the root mean square miss is 1.9 meV. The series doesn't overshoot the calculated edges.

### Valleys and band edges

A valley is a minimum of a band's distance from the gap. Minima with a barrier of under 15 meV between them count as one valley, which is placed at a point of symmetry if it holds one, and its depth is that of its lowest point. These lie within 0.3 eV of their edge. Copies are those that symmetry makes, less any that are joined in that way, and more copies or bands hold more carriers at the same energy.

| Carriers | k | Depth (eV) | Copies | Bands |
| --- | --- | --- | --- | --- |
| holes | (0, 0, 0) | 0.000 | 1 | 1 |
| holes | (0, 0, 0) | 0.074 | 1 | 1 |
| electrons | (0, 0, 0) | 0.000 | 1 | 1 |

The highest valence band is 0.54 eV wide among the calculated points, and the lowest conduction band 0.92 eV.

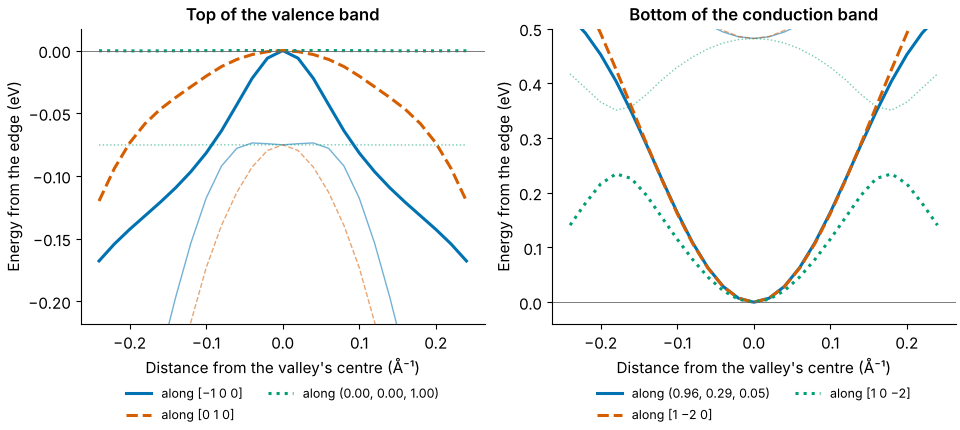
The interpolated bands of MgAlAt5 (S1) near each edge, in r²SCAN, along the three principal axes of that side's conductivity. Thick lines are the band at the edge, and thin ones any of the next three that come into view. The two panels have their own scales.

The band at the holes' edge, in eV from that edge, through k = (0, 0, 0):

| Distance (Å⁻¹) | Along [−1 0 0] | Along [0 1 0] | Along (0.00, 0.00, 1.00) |
| --- | --- | --- | --- |
| −0.24 | −0.1678 | −0.1200 | −0.0002 |
| −0.22 | −0.1543 | −0.0941 | −0.0002 |
| −0.20 | −0.1426 | −0.0737 | −0.0003 |
| −0.18 | −0.1318 | −0.0584 | −0.0003 |
| −0.16 | −0.1210 | −0.0468 | −0.0003 |
| −0.14 | −0.1095 | −0.0375 | −0.0002 |
| −0.12 | −0.0966 | −0.0289 | −0.0002 |
| −0.10 | −0.0817 | −0.0204 | −0.0001 |
| −0.08 | −0.0640 | −0.0128 | −0.0001 |
| −0.06 | −0.0432 | −0.0071 | 0.0000 |
| −0.04 | −0.0222 | −0.0032 | 0.0000 |
| −0.02 | −0.0061 | −0.0009 | 0.0000 |
| 0.00 | 0.0000 | 0.0000 | 0.0000 |
| 0.02 | −0.0061 | −0.0009 | 0.0000 |
| 0.04 | −0.0222 | −0.0032 | 0.0000 |
| 0.06 | −0.0432 | −0.0071 | 0.0000 |
| 0.08 | −0.0640 | −0.0128 | −0.0001 |
| 0.10 | −0.0817 | −0.0204 | −0.0001 |
| 0.12 | −0.0966 | −0.0289 | −0.0002 |
| 0.14 | −0.1095 | −0.0375 | −0.0002 |
| 0.16 | −0.1210 | −0.0468 | −0.0003 |
| 0.18 | −0.1318 | −0.0584 | −0.0003 |
| 0.20 | −0.1426 | −0.0737 | −0.0003 |
| 0.22 | −0.1543 | −0.0941 | −0.0002 |
| 0.24 | −0.1678 | −0.1200 | −0.0002 |

Its rise is its mean move away from the gap at ±0.04 Å⁻¹, and a parabola has m/mₑ = 3.81 eV Å² × k² over that rise. These masses are the fitted series' at this one point, and the next section's average over all the warm carriers.

| Along | Rise (meV) | Mass (mₑ) |
| --- | --- | --- |
| [−1 0 0] | 22.20 | 0.27 |
| [0 1 0] | 3.20 | 1.9 |
| (0.00, 0.00, 1.00) | 0.00 | flat |

The band at the electrons' edge, in eV from that edge, through k = (0, 0, 0):

| Distance (Å⁻¹) | Along (0.96, 0.29, 0.05) | Along [1 −2 0] | Along [1 0 −2] |
| --- | --- | --- | --- |
| −0.24 | 0.5218 | 0.6084 | 0.1408 |
| −0.22 | 0.4920 | 0.5526 | 0.1807 |
| −0.20 | 0.4526 | 0.4912 | 0.2162 |
| −0.18 | 0.4042 | 0.4257 | 0.2346 |
| −0.16 | 0.3483 | 0.3578 | 0.2262 |
| −0.14 | 0.2874 | 0.2896 | 0.1952 |
| −0.12 | 0.2247 | 0.2235 | 0.1551 |
| −0.10 | 0.1640 | 0.1620 | 0.1152 |
| −0.08 | 0.1091 | 0.1076 | 0.0783 |
| −0.06 | 0.0633 | 0.0625 | 0.0461 |
| −0.04 | 0.0288 | 0.0285 | 0.0210 |
| −0.02 | 0.0073 | 0.0073 | 0.0053 |
| 0.00 | 0.0000 | 0.0000 | 0.0000 |
| 0.02 | 0.0073 | 0.0073 | 0.0053 |
| 0.04 | 0.0288 | 0.0285 | 0.0210 |
| 0.06 | 0.0633 | 0.0625 | 0.0461 |
| 0.08 | 0.1091 | 0.1076 | 0.0783 |
| 0.10 | 0.1640 | 0.1620 | 0.1152 |
| 0.12 | 0.2247 | 0.2235 | 0.1551 |
| 0.14 | 0.2874 | 0.2896 | 0.1952 |
| 0.16 | 0.3483 | 0.3578 | 0.2262 |
| 0.18 | 0.4042 | 0.4257 | 0.2346 |
| 0.20 | 0.4526 | 0.4912 | 0.2162 |
| 0.22 | 0.4920 | 0.5526 | 0.1807 |
| 0.24 | 0.5218 | 0.6084 | 0.1408 |

Its rises and masses are found in the same way.

| Along | Rise (meV) | Mass (mₑ) |
| --- | --- | --- |
| (0.96, 0.29, 0.05) | 28.80 | 0.21 |
| [1 −2 0] | 28.50 | 0.21 |
| [1 0 −2] | 21.00 | 0.29 |

### Effective masses

The mass that counts for conduction averages over every valley and band that the carriers occupy. With one time τ between collisions, σ = ne²τ/m, so the calculated σ/τ and n give the tensor 1/m without any knowledge of τ.

For holes at 300 K, BoltzTraP2 returned these densities and conductivities, with σ/τ in 10¹⁶ S/(m s):

| Fermi level into the band (eV) | Holes per cm³ | xx | xy | xz | yy | yz | zz |
| --- | --- | --- | --- | --- | --- | --- | --- |
| −0.230 | 1.00×10¹⁶ | 0.0376 | 0.0001 | 0.0001 | 0.0167 | 0.0000 | 0.0000 |
| −0.210 | 2.18×10¹⁶ | 0.0816 | 0.0003 | 0.0001 | 0.0363 | 0.0000 | 0.0000 |
| −0.190 | 4.72×10¹⁶ | 0.1767 | 0.0006 | 0.0003 | 0.0786 | 0.0000 | 0.0001 |
| −0.170 | 1.02×10¹⁷ | 0.3829 | 0.0014 | 0.0006 | 0.1703 | 0.0000 | 0.0002 |
| −0.150 | 2.21×10¹⁷ | 0.8293 | 0.0030 | 0.0012 | 0.3690 | 0.0000 | 0.0004 |
| −0.130 | 4.79×10¹⁷ | 1.7939 | 0.0064 | 0.0026 | 0.7989 | 0.0001 | 0.0008 |
| −0.110 | 1.04×10¹⁸ | 3.8713 | 0.0138 | 0.0056 | 1.7273 | 0.0002 | 0.0018 |
| −0.090 | 2.23×10¹⁸ | 8.3122 | 0.0295 | 0.0120 | 3.7243 | 0.0004 | 0.0038 |
| −0.070 | 4.77×10¹⁸ | 17.6581 | 0.0625 | 0.0255 | 7.9820 | 0.0008 | 0.0082 |
| −0.050 | 1.00×10¹⁹ | 36.7098 | 0.1291 | 0.0530 | 16.9007 | 0.0016 | 0.0171 |
| −0.030 | 2.06×10¹⁹ | 73.2553 | 0.2541 | 0.1055 | 34.9716 | 0.0034 | 0.0345 |
| −0.010 | 4.01×10¹⁹ | 136.4740 | 0.4597 | 0.1961 | 69.6182 | 0.0070 | 0.0653 |
| +0.010 | 7.29×10¹⁹ | 231.0200 | 0.7350 | 0.3309 | 131.2300 | 0.0137 | 0.1125 |

Between those rows, the 1.0×10¹⁷ holes per cm³ of a net doping of 10¹⁷ have this σ/τ, in the same unit:

```
    0.3748     0.0013     0.0005
    0.0013     0.1667     0.0000
    0.0005     0.0000     0.0002
```

Dividing by ne²/mₑ = 0.2818, also in that unit, gives 1/m in 1/mₑ:

```
    1.330     0.005     0.002
    0.005     0.592     0.000
    0.002     0.000     0.001
```

Its principal masses are 0.75 along [1 0 0], 1.7 along [0 1 0] and over 30 along (0.00, 0.00, 1.00). The conductivity mass of grains side by side is their harmonic mean, 1.56 mₑ. The Fermi level lies 0.171 eV from the edge, inside the gap, where one parabolic band of free electrons would hold 3.42×10¹⁶ per cm³. The density-of-states mass is therefore (1.00×10¹⁷/3.42×10¹⁶)^(2/3) = 2.04 mₑ.

With four different tenths of the k-points left out of the fit, though never the two at the edges, the conductivity mass is 1.557, 1.552, 1.558 and 1.564. Its largest change, 0.0091 mₑ, is taken as the error from the sampling.

For electrons at 300 K, BoltzTraP2 returned these densities and conductivities, with σ/τ in 10¹⁶ S/(m s):

| Fermi level into the band (eV) | Electrons per cm³ | xx | xy | xz | yy | yz | zz |
| --- | --- | --- | --- | --- | --- | --- | --- |
| −0.139 | 1.37×10¹⁶ | 0.1699 | 0.0006 | 0.0028 | 0.1681 | −0.0008 | 0.1193 |
| −0.119 | 2.96×10¹⁶ | 0.3676 | 0.0014 | 0.0060 | 0.3637 | −0.0018 | 0.2581 |
| −0.099 | 6.40×10¹⁶ | 0.7935 | 0.0029 | 0.0130 | 0.7852 | −0.0038 | 0.5572 |
| −0.079 | 1.38×10¹⁷ | 1.7053 | 0.0063 | 0.0280 | 1.6873 | −0.0082 | 1.1970 |
| −0.059 | 2.93×10¹⁷ | 3.6296 | 0.0137 | 0.0595 | 3.5912 | −0.0175 | 2.5467 |
| −0.039 | 6.13×10¹⁷ | 7.5792 | 0.0296 | 0.1238 | 7.4988 | −0.0370 | 5.3128 |
| −0.019 | 1.24×10¹⁸ | 15.2794 | 0.0635 | 0.2475 | 15.1168 | −0.0763 | 10.6896 |
| +0.001 | 2.38×10¹⁸ | 29.1035 | 0.1346 | 0.4636 | 28.7941 | −0.1506 | 20.2871 |
| +0.021 | 4.23×10¹⁸ | 51.3582 | 0.2746 | 0.7949 | 50.8219 | −0.2789 | 35.5815 |
| +0.041 | 6.95×10¹⁸ | 83.2969 | 0.5201 | 1.2372 | 82.4678 | −0.4781 | 57.1836 |
| +0.061 | 1.06×10¹⁹ | 124.8530 | 0.8910 | 1.7605 | 123.7160 | −0.7568 | 84.6708 |
| +0.081 | 1.51×10¹⁹ | 175.1650 | 1.3875 | 2.3194 | 173.8060 | −1.1130 | 117.0160 |
| +0.101 | 2.06×10¹⁹ | 233.1550 | 2.0030 | 2.8676 | 231.8330 | −1.5271 | 153.0110 |
| +0.121 | 2.69×10¹⁹ | 297.8240 | 2.7239 | 3.3801 | 297.0130 | −1.9538 | 191.3740 |
| +0.141 | 3.41×10¹⁹ | 368.2780 | 3.5126 | 3.8514 | 368.7090 | −2.3207 | 230.5870 |
| +0.161 | 4.23×10¹⁹ | 443.7080 | 4.2947 | 4.2819 | 446.3780 | −2.5336 | 268.6320 |

Between those rows, the 1.0×10¹⁷ electrons per cm³ of a net doping of 10¹⁷ have this σ/τ, in the same unit:

```
    1.2398     0.0046     0.0204
    0.0046     1.2267    -0.0059
    0.0204    -0.0059     0.8704
```

Dividing by ne²/mₑ = 0.2818, also in that unit, gives 1/m in 1/mₑ:

```
    4.400     0.016     0.072
    0.016     4.353    -0.021
    0.072    -0.021     3.089
```

Its principal masses are 0.23 along (0.96, 0.27, 0.05), 0.23 along [−1 2 0] and 0.32 along [−1 0 2]. The conductivity mass of grains side by side is their harmonic mean, 0.253 mₑ. The Fermi level lies 0.088 eV from the edge, inside the gap, where one parabolic band of free electrons would hold 8.33×10¹⁷ per cm³. The density-of-states mass is therefore (1.00×10¹⁷/8.33×10¹⁷)^(2/3) = 0.243 mₑ.

With four different tenths of the k-points left out of the fit, though never the two at the edges, the conductivity mass is 0.2535, 0.2538, 0.2529 and 0.2534. Its largest change, 4.5×10⁻⁴ mₑ, is taken as the error from the sampling. BoltzTraP2's four fits and sums, for both carriers, took 8 s on 4 CPUs (AMD EPYC).

Hotter carriers reach further from the edge, where a band is no longer a parabola and other valleys begin:

| Carriers | T (K) | Lightest | Middle | Heaviest | Conductivity mass | Density-of-states mass |
| --- | --- | --- | --- | --- | --- | --- |
| holes | 300 | 0.752 | 1.69 | over 30 | 1.56 | 2.04 |
| holes | 600 | 1.04 | 1.37 | over 30 | 1.77 | 1.94 |
| holes | 900 | 1.17 | 1.38 | over 30 | 1.90 | 1.87 |
| electrons | 300 | 0.227 | 0.230 | 0.324 | 0.253 | 0.243 |
| electrons | 600 | 0.251 | 0.254 | 0.395 | 0.287 | 0.259 |
| electrons | 900 | 0.290 | 0.302 | 0.533 | 0.348 | 0.285 |

### The undoped crystal

A band holds carriers as N = 2(m kT/2πħ²)^(3/2) levels at its edge would, with m the density-of-states mass above. Heat then excites nᵢ = √(N_c N_v) exp(−E_g/2kT) of each kind. The gap is 1.861 + 1.108 = 2.969 eV, with the correction from the dielectric-dependent hybrid of r²SCAN, and is kept at its value for atoms at rest. Hybrids differ in how much exact exchange they mix in, and so in the gap. In the calculation of this polymorph's optics, HSE06 widens it by 2.153 − 1.816 = 0.337 eV. That would multiply nᵢ at 300 K by exp((1.108 − 0.337) eV/2kT), which is about 3.0×10⁶, and shows how uncertain nᵢ is.

| T (K) | N_c (per cm³) | N_v (per cm³) | E_g/2kT | nᵢ (per cm³) | Fermi level above the valence top (eV) |
| --- | --- | --- | --- | --- | --- |
| 300 | 3.01×10¹⁸ | 7.34×10¹⁹ | 57.43 | 1.70×10⁻⁶ | 1.526 |
| 600 | 9.37×10¹⁸ | 1.91×10²⁰ | 28.72 | 1.43×10⁷ | 1.563 |
| 900 | 1.99×10¹⁹ | 3.33×10²⁰ | 19.14 | 3.95×10¹¹ | 1.594 |

### The Hall effect

With one kind of carrier alone, a Hall measurement gives n/r in place of the carriers' density n. With one time between collisions, the factor r is 1 for a single parabolic band, and departs from it where bands are warped or where light and heavy carriers conduct together. The sums were taken on a mesh of 75×55×27. For each carrier, S is the sum of v²(−∂f/∂E) along an axis, in 1/mₑ, and A is that of the slopes times the band's curvature in the plane of two axes, in 1/mₑ². For a field along axis 3, r₃ = A₁₂/(S₁S₂), and likewise for the others. None is given where the carriers would have to move along an axis with a mass over 3, since they would hop. A time that changes with energy would raise r. The fit and these sums took 2 s on 16 CPUs (AMD EPYC).

For holes, axes 1, 2 and 3 lie along [−1 0 0], [0 1 0] and (0.00, 0.00, 1.00).

| T (K) | Per cm³ | S₁ | S₂ | S₃ | A₂₃ | A₁₃ | A₁₂ | r₃ |
| --- | --- | --- | --- | --- | --- | --- | --- | --- |
| 300 | 10¹⁷ | 1.330 | 0.5915 | 6.081×10⁻⁴ | 1.091×10⁻⁶ | −1.948×10⁻⁴ | 0.5052 | 0.64 |
| 300 | 10¹⁹ | 1.298 | 0.5973 | 6.011×10⁻⁴ | −4.494×10⁻⁶ | −1.767×10⁻⁴ | 0.5011 | 0.65 |
| 300 | 10²⁰ | 1.066 | 0.6587 | 5.201×10⁻⁴ | −4.974×10⁻⁵ | −4.839×10⁻⁵ | 0.5179 | 0.74 |
| 600 | 10¹⁷ | 0.9623 | 0.7318 | 6.273×10⁻⁴ | −4.277×10⁻⁵ | −1.471×10⁻⁴ | 0.6778 | 0.96 |
| 600 | 10¹⁹ | 0.9551 | 0.7345 | 6.278×10⁻⁴ | −4.362×10⁻⁵ | −1.463×10⁻⁴ | 0.6813 | 0.97 |
| 600 | 10²⁰ | 0.9010 | 0.7575 | 6.376×10⁻⁴ | −4.901×10⁻⁵ | −1.468×10⁻⁴ | 0.7147 | 1.05 |
| 900 | 10¹⁷ | 0.8544 | 0.7254 | 8.687×10⁻⁴ | −1.847×10⁻⁴ | −3.065×10⁻⁴ | 0.6973 | 1.12 |
| 900 | 10¹⁹ | 0.8519 | 0.7259 | 8.721×10⁻⁴ | −1.866×10⁻⁴ | −3.086×10⁻⁴ | 0.6983 | 1.13 |
| 900 | 10²⁰ | 0.8320 | 0.7282 | 9.056×10⁻⁴ | −2.046×10⁻⁴ | −3.298×10⁻⁴ | 0.7066 | 1.17 |

For electrons, axes 1, 2 and 3 lie along (0.95, 0.29, 0.05), [1 −2 0] and [1 0 −2].

| T (K) | Per cm³ | S₁ | S₂ | S₃ | A₂₃ | A₁₃ | A₁₂ | r₁ | r₂ | r₃ |
| --- | --- | --- | --- | --- | --- | --- | --- | --- | --- | --- |
| 300 | 10¹⁷ | 4.407 | 4.346 | 3.084 | 13.47 | 13.66 | 19.21 | 1.01 | 1.01 | 1.00 |
| 300 | 10¹⁹ | 4.213 | 4.148 | 2.849 | 11.89 | 12.08 | 17.53 | 1.01 | 1.01 | 1.00 |
| 300 | 10²⁰ | 3.128 | 3.219 | 1.252 | 4.187 | 4.099 | 10.14 | 1.04 | 1.05 | 1.01 |
| 600 | 10¹⁷ | 3.972 | 3.945 | 2.534 | 10.35 | 10.47 | 15.94 | 1.03 | 1.04 | 1.02 |
| 600 | 10¹⁹ | 3.830 | 3.816 | 2.354 | 9.352 | 9.452 | 14.91 | 1.04 | 1.05 | 1.02 |
| 600 | 10²⁰ | 2.844 | 3.003 | 1.125 | 3.780 | 3.674 | 8.984 | 1.12 | 1.15 | 1.05 |
| 900 | 10¹⁷ | 3.337 | 3.416 | 1.877 | 7.284 | 7.315 | 12.37 | 1.14 | 1.17 | 1.09 |
| 900 | 10¹⁹ | 3.215 | 3.313 | 1.744 | 6.649 | 6.661 | 11.65 | 1.15 | 1.19 | 1.09 |
| 900 | 10²⁰ | 2.360 | 2.620 | 0.9313 | 3.140 | 3.038 | 7.285 | 1.29 | 1.38 | 1.18 |

### Limits

A mass's error bar is its largest change when a tenth of the k-points is left out of the fit. That covers the sampling alone, and not the functional or the model. Along (0.00, 0.00, 1.00) the holes' mass is over 3, so their motion that way would be by hopping, and band transport's values along it aren't to be believed. Spin–orbit coupling is left out of S1, though heavy elements make up much of a band edge in the run that relaxed the cell, so that side's mass is uncertain. No Boltzmann mobility is given. It would need the static permittivity and the elastic constants of this cell from DFT. Whether the crystal can be doped is a question for its defects.

## Thermoelectric transport in MgAlAt5 (S1)

The bands are VASP's, in r²SCAN, with a Hubbard U where the polymorph has one.

The values are those of state S1, which stands for the polymorph. The bands, and any rates of scattering, are those of the calculation of the carriers.

### From the bands alone

The Seebeck coefficient S is the mean entropy that a carrier takes with it, over its charge. It depends on how the time between collisions changes with energy, and not on its size, so with few carriers, all of one kind, the bands nearly settle it. Rigid bands are filled to each doping. Two simple models show how much it hangs on the scattering: one time for all carriers, and a rate in proportion to the density of states, as sound waves give. σ/τ is the conductivity for each second of that one time. A mean S is tr(σS)/tr σ, in which each direction counts by its conductivity, so off-diagonal terms can put it outside the three entries shown. The second model's rate can turn the sign of S, which is that model's doing and no prediction. Where heat excites about as many carriers as the doping gives, electrons and holes cancel in S, which then hangs on the gap and on the ratio of their times.

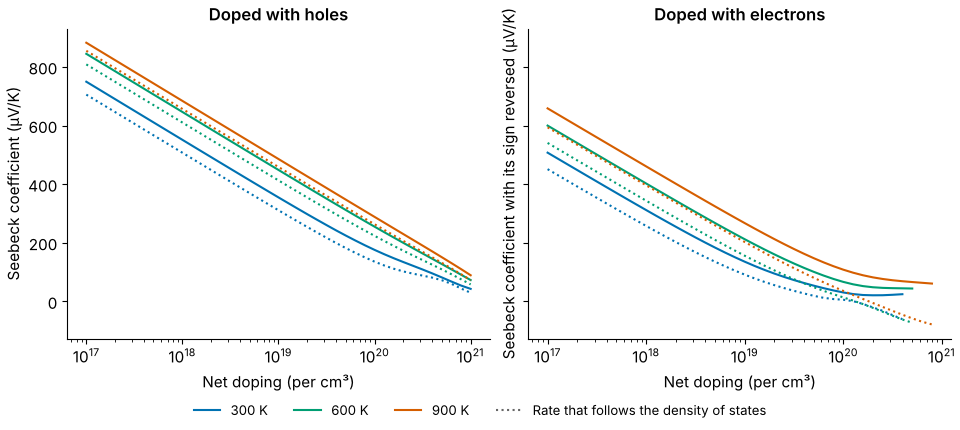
The Seebeck coefficient of MgAlAt5 (S1) from its bands alone, for grains side by side. Solid lines give every carrier the same time between collisions, and dotted ones a rate of scattering in proportion to the density of states.

With holes, BoltzTraP2's sums give the following, with S in μV/K:

| T (K) | Net doping per cm³ | Fermi level into the band (eV) | S xx | S yy | S zz | Mean S | Mean S in the second model | σ/τ (S/(m s)) |
| --- | --- | --- | --- | --- | --- | --- | --- | --- |
| 300 | 10¹⁷ | −0.171 | +723 | +808 | +743 | +749 | +705 | 1.81×10¹⁵ |
| 300 | 3×10¹⁷ | −0.142 | +629 | +713 | +649 | +655 | +611 | 5.41×10¹⁵ |
| 300 | 10¹⁸ | −0.111 | +525 | +609 | +545 | +551 | +507 | 1.80×10¹⁶ |
| 300 | 3×10¹⁸ | −0.082 | +431 | +515 | +450 | +457 | +413 | 5.39×10¹⁶ |
| 300 | 10¹⁹ | −0.050 | +328 | +412 | +347 | +355 | +311 | 1.78×10¹⁷ |
| 300 | 3×10¹⁹ | −0.019 | +237 | +320 | +254 | +264 | +221 | 5.20×10¹⁷ |
| 300 | 10²⁰ | +0.022 | +146 | +223 | +164 | +176 | +135 | 1.62×10¹⁸ |
| 300 | 3×10²⁰ | +0.076 | +93 | +131 | +146 | +112 | +89 | 4.58×10¹⁸ |
| 300 | 10²¹ | +0.198 | +56 | +28 | +86 | +43 | +29 | 1.54×10¹⁹ |
| 600 | 10¹⁷ | −0.391 | +828 | +867 | +901 | +845 | +808 | 1.59×10¹⁵ |
| 600 | 3×10¹⁷ | −0.334 | +733 | +772 | +807 | +750 | +714 | 4.78×10¹⁵ |
| 600 | 10¹⁸ | −0.271 | +629 | +669 | +703 | +646 | +610 | 1.59×10¹⁶ |
| 600 | 3×10¹⁸ | −0.214 | +535 | +574 | +609 | +552 | +516 | 4.77×10¹⁶ |
| 600 | 10¹⁹ | −0.151 | +432 | +470 | +506 | +448 | +413 | 1.59×10¹⁷ |
| 600 | 3×10¹⁹ | −0.093 | +339 | +375 | +414 | +355 | +320 | 4.74×10¹⁷ |
| 600 | 10²⁰ | −0.023 | +242 | +270 | +320 | +255 | +224 | 1.56×10¹⁸ |
| 600 | 3×10²⁰ | +0.054 | +164 | +171 | +243 | +167 | +144 | 4.58×10¹⁸ |
| 600 | 10²¹ | +0.191 | +81 | +63 | +146 | +73 | +58 | 1.45×10¹⁹ |
| 900 | 10¹⁷ | −0.629 | +878 | +888 | +1006 | +882 | +855 | 1.48×10¹⁵ |
| 900 | 3×10¹⁷ | −0.544 | +783 | +793 | +912 | +788 | +760 | 4.45×10¹⁵ |
| 900 | 10¹⁸ | −0.450 | +679 | +689 | +808 | +684 | +657 | 1.48×10¹⁶ |
| 900 | 3×10¹⁸ | −0.365 | +585 | +594 | +713 | +589 | +562 | 4.45×10¹⁶ |
| 900 | 10¹⁹ | −0.271 | +481 | +491 | +610 | +486 | +458 | 1.48×10¹⁷ |
| 900 | 3×10¹⁹ | −0.184 | +387 | +395 | +516 | +391 | +365 | 4.44×10¹⁷ |
| 900 | 10²⁰ | −0.084 | +286 | +290 | +415 | +288 | +263 | 1.47×10¹⁸ |
| 900 | 3×10²⁰ | +0.019 | +197 | +192 | +327 | +195 | +173 | 4.30×10¹⁸ |
| 900 | 10²¹ | +0.176 | +96 | +80 | +239 | +89 | +72 | 1.30×10¹⁹ |

With four different tenths of the k-points left out of the fit, the mean S at 300 K and 10¹⁹ holes per cm³ is +356.1, +354.8, +355.2 and +356.9.

With electrons, BoltzTraP2's sums give the following, with S in μV/K:

| T (K) | Net doping per cm³ | Fermi level into the band (eV) | S xx | S yy | S zz | Mean S | Mean S in the second model | σ/τ (S/(m s)) |
| --- | --- | --- | --- | --- | --- | --- | --- | --- |
| 300 | 10¹⁷ | −0.088 | −509 | −509 | −503 | −507 | −451 | 1.11×10¹⁶ |
| 300 | 3×10¹⁷ | −0.059 | −415 | −415 | −409 | −413 | −357 | 3.33×10¹⁶ |
| 300 | 10¹⁸ | −0.026 | −313 | −313 | −307 | −311 | −257 | 1.11×10¹⁷ |
| 300 | 3×10¹⁸ | +0.008 | −224 | −224 | −218 | −222 | −172 | 3.28×10¹⁷ |
| 300 | 10¹⁹ | +0.058 | −137 | −138 | −130 | −135 | −91 | 1.05×10¹⁸ |
| 300 | 3×10¹⁹ | +0.130 | −77 | −79 | −65 | −75 | −38 | 2.89×10¹⁸ |
| 300 | 10²⁰ | +0.262 | −35 | −39 | +4 | −30 | −6 | 7.14×10¹⁸ |
| 300 | 3×10²⁰ | +0.440 | −12 | −33 | −3 | −22 | +43 | 1.22×10¹⁹ |
| 600 | 10¹⁷ | −0.235 | −603 | −607 | −583 | −600 | −541 | 9.82×10¹⁵ |
| 600 | 3×10¹⁷ | −0.177 | −509 | −512 | −489 | −505 | −446 | 2.94×10¹⁶ |
| 600 | 10¹⁸ | −0.114 | −406 | −409 | −385 | −402 | −343 | 9.78×10¹⁶ |
| 600 | 3×10¹⁸ | −0.054 | −313 | −317 | −292 | −309 | −251 | 2.91×10¹⁷ |
| 600 | 10¹⁹ | +0.020 | −216 | −220 | −192 | −212 | −156 | 9.39×10¹⁷ |
| 600 | 3×10¹⁹ | +0.107 | −137 | −143 | −106 | −133 | −79 | 2.59×10¹⁸ |
| 600 | 10²⁰ | +0.245 | −68 | −82 | −22 | −66 | −14 | 6.55×10¹⁸ |
| 600 | 3×10²⁰ | +0.406 | −26 | −68 | 0 | −45 | +46 | 1.15×10¹⁹ |
| 900 | 10¹⁷ | −0.410 | −660 | −674 | −627 | −658 | −594 | 8.10×10¹⁵ |
| 900 | 3×10¹⁷ | −0.325 | −565 | −579 | −533 | −564 | −499 | 2.43×10¹⁶ |
| 900 | 10¹⁸ | −0.231 | −462 | −476 | −429 | −461 | −396 | 8.07×10¹⁶ |
| 900 | 3×10¹⁸ | −0.143 | −368 | −383 | −335 | −367 | −302 | 2.40×10¹⁷ |
| 900 | 10¹⁹ | −0.042 | −268 | −284 | −233 | −267 | −203 | 7.77×10¹⁷ |
| 900 | 3×10¹⁹ | +0.062 | −182 | −201 | −143 | −182 | −117 | 2.15×10¹⁸ |
| 900 | 10²⁰ | +0.205 | −102 | −132 | −55 | −108 | −36 | 5.55×10¹⁸ |
| 900 | 3×10²⁰ | +0.360 | −49 | −102 | −9 | −73 | +29 | 1.03×10¹⁹ |

With four different tenths of the k-points left out of the fit, the mean S at 300 K and 10¹⁹ electrons per cm³ is −135.6, −135.8, −135.2 and −135.6.

### Limits

The error bar on a Seebeck coefficient from the bands alone is its largest change when a tenth of the k-points is left out of the fit. That covers the sampling alone, and not the functional or the model. Along (0.00, 0.00, 1.00) the holes' mass is over 3, so their motion that way would be by hopping, and band transport's values along it aren't to be believed. Spin–orbit coupling is left out of S1, though heavy elements make up much of a band edge in the run that relaxed the cell, so that side's mass is uncertain. No power factor is given. It would need the static permittivity and the elastic constants of this cell from DFT. The bands are taken as rigid, and as they are at 0 K. Whether the crystal can be doped so far, or survives these temperatures, isn't decided here.
